# Simulated properties of Yb4Pb3Se3N12, polymorph S17

The nominal charges in Yb4Pb3Se3N12 are Yb +3, Pb +4, Se +4 and N -3. A structure search gave the polymorphs and their orderings their names. “The learned potential” is the interatomic potential of that search. PET-MAD and PET-OMat are open learned potentials, and are named wherever they're used. Our DFT code, like VASP, is a plane-wave DFT code. These logs supplement a report on the compound, whose other calculations supply the inputs that aren't derived here.

S17, an ordered state, as partly relaxed in r²SCAN+rVV10 with no U, in fractional coordinates:
P1; a 3.886, b 4.687, c 26.145, α 90.8, β 90.3, γ 90.0
Yb 0.222 0.633 0.857
Yb 0.714 0.653 0.145
Yb 0.723 0.136 0.904
Yb 0.213 0.151 0.100
Pb 0.218 0.126 0.766
Pb 0.209 0.646 0.005
Pb 0.716 0.160 0.237
Se 0.216 0.657 0.230
Se 0.718 0.626 0.770
Se 0.710 0.148 0.013
N 0.658 0.768 0.353
N 0.161 0.506 0.646
N 0.212 0.654 0.097
N 0.725 0.637 0.899
N 0.651 0.198 0.558
N 0.152 0.078 0.439
N 0.302 0.275 0.441
N 0.801 0.999 0.556
N 0.714 0.154 0.147
N 0.221 0.133 0.859
N 0.279 0.718 0.645
N 0.783 0.558 0.353
Yb has 4 N at 2.24–2.36 Å; Pb has 1 N at 2.36–2.42 Å; N–N contacts of 1.10 Å.
By those neighbours, the Yb polyhedra share corners and edges with one another and form sheets; no two Pb share an anion; no two Se share an anion. All the bonds between cations and anions together form isolated groups and sheets.

A calculation below may use another cell or other axes, or relax the structure again.

## Magnetism of Yb4Pb3Se3N12, polymorph S17

These runs look for the magnetic ground state. They fix a Hubbard U, try several fillings of the open shells, and go on to compare spin orders where there are any to compare.

Starting structure, polymorph S17, from a relaxation in r²SCAN+rVV10 that didn't meet its tolerances
atoms  volume (Å³ an atom)
22     21.643

Our DFT code, linear response in r²SCAN+U, polymorph S17, in a first state, with U in = Yb 4.0 eV, cell repeated 2×2×1
Crystal: 88 atoms, lattice volume = 1904.598 Å³
Yb (atom 15 and its equivalents): n₀ = 13.0110, χ₀ = -0.0446 eV⁻¹, χ = -0.0397 eV⁻¹, U = 2.725 eV
Yb (atom 16 and its equivalents): n₀ = 13.0213, χ₀ = -0.2453 eV⁻¹, χ = -0.0664 eV⁻¹, U = 10.999 eV
Yb (atom 17 and its equivalents): n₀ = 13.0239, χ₀ = -0.0680 eV⁻¹, χ = -0.0557 eV⁻¹, U = 3.207 eV
Yb (atom 18 and its equivalents): n₀ = 13.0524, χ₀ = -1.0401 eV⁻¹, χ = -0.1358 eV⁻¹, U = 6.521 eV

Our DFT code, linear response in r²SCAN+U, polymorph S17, in the lowest state of an earlier search, with U in = Yb 5.86 eV, cell repeated 2×2×1
Crystal: 88 atoms, lattice volume = 1904.598 Å³
The response gave no U.

Mean energy of the shell's filled levels (eV), polymorph S17, and the U at which r²SCAN+U meets HSE06: U in + (HSE06 − at U in) / (at U in + 1 − at U in)
element  measured from                      HSE06  at U in  at U in + 1  U (eV)
Yb       the mean of the filled N p levels  0.086  -0.998   -1.566       3.95

Our DFT code, linear response in r²SCAN+U, polymorph S17, in the lowest state of an earlier search, with U in = Yb 3.95 eV, cell repeated 2×2×1
Crystal: 88 atoms, lattice volume = 1904.598 Å³
Yb (atom 15 and its equivalents): n₀ = 13.0110, χ₀ = -0.0419 eV⁻¹, χ = -0.0379 eV⁻¹, U = 2.500 eV
Yb (atom 16 and its equivalents): n₀ = 13.0222, χ₀ = -0.3411 eV⁻¹, χ = -0.0760 eV⁻¹, U = 10.259 eV
Yb (atom 17 and its equivalents): n₀ = 13.0265, χ₀ = -0.0723 eV⁻¹, χ = -0.0582 eV⁻¹, U = 3.296 eV
Yb (atom 18 and its equivalents): n₀ = 13.0527, χ₀ = -1.1901 eV⁻¹, χ = -0.1393 eV⁻¹, U = 6.460 eV

Our DFT code, linear response in r²SCAN+U, polymorph S17, in the lowest state of the search below, with U in = Yb 5.63 eV, cell repeated 2×2×1
Crystal: 88 atoms, lattice volume = 1904.598 Å³
Yb (atom 15 and its equivalents): n₀ = 12.9938, χ₀ = -0.0195 eV⁻¹, χ = -0.0192 eV⁻¹, U = 0.976 eV
Yb (atom 16 and its equivalents): n₀ = 12.9971, χ₀ = -0.0227 eV⁻¹, χ = -0.0221 eV⁻¹, U = 1.165 eV
Yb (atom 17 and its equivalents): n₀ = 12.9981, χ₀ = -0.0276 eV⁻¹, χ = -0.0266 eV⁻¹, U = 1.454 eV
Yb (atom 18 and its equivalents): n₀ = 12.9993, χ₀ = -0.0347 eV⁻¹, χ = -0.0309 eV⁻¹, U = 3.505 eV

Mean energy of the shell's filled levels (eV), polymorph S17, and the U at which r²SCAN+U meets HSE06: U in + (HSE06 − at U in) / (at U in + 1 − at U in)
element  measured from                      HSE06  at U in  at U in + 1  U (eV)
Yb       the mean of the filled N p levels  0.086  -0.857   -1.432       3.99



Occupation-matrix control in r²SCAN+U, polymorph S17, Yb with 13 electrons: 11 of 11 starts converged (its two orbital bases give 11 distinct high-spin fillings), and the lowest 10 are listed.

start                                                                                     above lowest (eV an ion)  gap (eV)  moments (μB)
↑ x3 y3 z3 x(y2-z2) y(z2-x2) z(x2-y2) xyz, ↓ y3 z3 x(y2-z2) y(z2-x2) z(x2-y2) xyz         0.0000                    0.45      Yb |m| 0.98 to 0.99
↑ x3 y3 z3 x(y2-z2) y(z2-x2) z(x2-y2) xyz, ↓ x3 z3 x(y2-z2) y(z2-x2) z(x2-y2) xyz         0.0000                    0.45      Yb |m| 0.98 to 0.99
↑ z3 xz2 yz2 z(x2-y2) xyz x(x2-3y2) y(3x2-y2), ↓ z3 xz2 yz2 z(x2-y2) xyz y(3x2-y2)        0.0000                    0.45      Yb |m| 0.98 to 0.99
↑ z3 xz2 yz2 z(x2-y2) xyz x(x2-3y2) y(3x2-y2), ↓ z3 xz2 yz2 z(x2-y2) xyz x(x2-3y2)        0.0000                    0.45      Yb |m| 0.98 to 0.99
↑ z3 xz2 yz2 z(x2-y2) xyz x(x2-3y2) y(3x2-y2), ↓ z3 xz2 z(x2-y2) xyz x(x2-3y2) y(3x2-y2)  0.0488                    0.35      Yb |m| 0.99 to 1.00
↑ z3 xz2 yz2 z(x2-y2) xyz x(x2-3y2) y(3x2-y2), ↓ z3 yz2 z(x2-y2) xyz x(x2-3y2) y(3x2-y2)  0.0489                    0.35      Yb |m| 0.99 to 1.00
↑ x3 y3 z3 x(y2-z2) y(z2-x2) z(x2-y2) xyz, ↓ x3 y3 z3 x(y2-z2) z(x2-y2) xyz               0.0490                    0.35      Yb |m| 0.99 to 1.00
↑ x3 y3 z3 x(y2-z2) y(z2-x2) z(x2-y2) xyz, ↓ x3 y3 z3 y(z2-x2) z(x2-y2) xyz               0.0492                    0.35      Yb |m| 0.99 to 1.00
↑ x3 y3 z3 x(y2-z2) y(z2-x2) z(x2-y2) xyz, ↓ x3 y3 z3 x(y2-z2) y(z2-x2) xyz               0.0769                    0.28      Yb |m| 1.00 to 1.00
↑ x3 y3 z3 x(y2-z2) y(z2-x2) z(x2-y2) xyz, ↓ x3 y3 z3 x(y2-z2) y(z2-x2) z(x2-y2)          0.0886                    0.31      Yb |m| 1.00 to 1.00

The routes to the ground state at that U, polymorph S17. Each is named for its start, which the run is free to leave. The fillings tried have the nominal charge's count of electrons, or one within an electron of it. Where none of them beat the state that the search began with, an element's lowest filling is that state's
route                          E (eV)         gap (eV)  moments (μB)
lowest of all                  -112050.48872  0.445     Yb +0.99,+0.99,+0.98,+0.98
each element's lowest filling  -112050.48872  0.445     Yb +0.99,+0.99,+0.98,+0.98
Our code's search              not converged            none
U-ramping                      not converged            none

Unlike fillings after relaxation of the cell and atoms in r²SCAN+U+D4, polymorph S17. The spin orders are calculated on filling 1
state      atoms  volume (Å³ an atom)  space group  E (eV)         gap (eV)  moments (μB)
filling 1  22     21.673               P1           -112052.33405  0.606     Yb +0.99,+0.99,+0.98,+0.98
filling 2  22     21.746               P1           -112052.334    0.606     Yb +0.99,+0.99,+0.98,+0.98

The primitive cell to which the supercells and wavevectors below refer, and its spins, polymorph S17
a =   3.8789   0.0006   0.0068  (Å; length 3.879)
b =  -0.0003   4.6980  -0.1718  (Å; length 4.701)
c =  -0.0728  -1.3276  26.2139  (Å; length 26.248)
element  fractional position   moment (μB)
Yb       0.2177 0.5732 0.8574  +0.99
Yb       0.7198 0.7097 0.1430  +0.98
Yb       0.7180 0.0951 0.9028  +0.98
Yb       0.2195 0.1884 0.0995  +0.98

Collinear spin orders in r²SCAN+U, polymorph S17, with the occupation matrices held (which in tests changed such energies by up to about a third): the lowest 14 of 41, each against parallel spins in its own supercell (rows of the matrix on the primitive cell)
supercell    spins         above parallel (meV a primitive cell)  gap (eV)
100/010/001  uddu          -2.119                                 0.69
100/010/001  uudd          -2.114                                 0.69
100/011/003  uuduuudddduu  -1.889                                 0.31
100/011/003  uuududduduuu  -1.866                                 0.31
101/011/003  udduduuuuddd  -1.865                                 0.53
101/011/003  uuduuuddddud  -1.860                                 0.53
100/011/003  uudududddduu  -1.858                                 0.31
101/011/002  uuuddddu      -1.754                                 0.32
101/011/002  uuuudddd      -1.745                                 0.32
101/011/003  uuduududdduu  -1.686                                 0.53
100/011/002  udduduud      -1.661                                 0.32
100/011/002  uuuddddu      -1.628                                 0.32
100/011/002  uudddduu      -1.623                                 0.32
100/011/002  uduududd      -1.614                                 0.32

The order that is called the lowest from here on, polymorph S17
uddu in 100/010/001

Orders of polymorph S17 that are left out of that ranking and of the fit
supercell    spins     above parallel (meV a primitive cell)  why
100/011/002  ududdudu  -1.981                                 It lies far off the others' fit, as when an f shell's orbitals turn.
100/011/002  uuuudddd  -1.984                                 It lies far off the others' fit, as when an f shell's orbitals turn.
100/011/002  udddduuu  -2.002                                 It lies far off the others' fit, as when an f shell's orbitals turn.
100/010/001  uuud      -0.906                                 It lies far off the others' fit, as when an f shell's orbitals turn.
100/011/002  uududdud  -2.005                                 It lies far off the others' fit, as when an f shell's orbitals turn.

Our DFT code, HSE06, polymorph S17, the lowest order, run in supercell 100/010/001
Crystal: 22 atoms, lattice volume = 476.817 Å³
Magnetization: 0.0000 μB (123.0000 up, 123.0000 down)
Absolute magnetization: 4.0791 μB (∫|ρ↑−ρ↓|, with the PAW one-centre terms)
E sigma→0 (E₀):  -111935.861607 eV

Our DFT code, HSE06, polymorph S17, a rival (uudd in 100/010/001), run in supercell 100/010/001
Crystal: 22 atoms, lattice volume = 476.817 Å³
Magnetization: 0.0000 μB (123.0000 up, 123.0000 down)
Absolute magnetization: 4.0793 μB (∫|ρ↑−ρ↓|, with the PAW one-centre terms)
E sigma→0 (E₀):  -111935.861611 eV

That rival above the lowest order, polymorph S17. It is the closest among the orders that fit one supercell with the lowest, kept their moments before the hybrid and differ from it in the fitted pairs' alignments. The hybrid's difference is rounded to a hundredth of a meV
functional  meV a primitive cell
r²SCAN+U    0.006
HSE06       -0.000

Classical Monte Carlo on the fitted couplings, without anisotropy, polymorph S17. Those that aren't determined keep the damped fit's own values. The order parameter m is the root of the spins' share in their strongest wavevector, and the other columns are the largest cell's. χ is from the net moment's mean square with nothing subtracted, so in a cell with a net moment it grows with the cell
T (K)   m, 640 spins  m, 1344 spins  m, 2560 spins  C (k_B a spin)  χ (μB/T a spin)  net moment / saturation  wavevector
0.0897  0.715         0.776          0.828          0.99            0.038            0.002                    0 0 0
0.119   0.797         0.708          0.754          0.80            0.0377           0.003                    0 0 0
0.158   0.753         0.866          0.805          0.93            0.041            0.003                    0 0 0
0.21    0.708         0.721          0.824          0.82            0.0403           0.004                    0 0 0
0.278   0.699         0.653          0.626          1.00            0.0418           0.004                    0 0 0
0.369   0.630         0.644          0.657          1.26            0.0404           0.005                    0 0 0.5
0.49    0.522         0.482          0.450          1.51            0.0473           0.006                    0 0 0.5
0.651   0.304         0.241          0.180          1.34            0.0488           0.007                    0 0.062 0
0.864   0.213         0.162          0.124          0.81            0.0543           0.008                    0 0.062 0
1.15    0.181         0.133          0.101          0.37            0.0454           0.009                    0 0.062 0.5

Peaks in that Monte Carlo, polymorph S17
spins  peak of m's variance (K)  maximum of smoothed C (K)  its height (k_B a spin)
640    0.19                      0.565                      1.71
1344   0.49                      0.565                      1.56
2560   0.29                      0.565                      1.63
peak of m's variance for 8 sets of couplings drawn from the fit's errors, each cooled through half as many temperatures, 640 spins (K): 0.36, 0.11, 0.19, 0.23, 0.22, 0.23, 0.15, 0.11
their standard deviation (K): 0.08
m at the lowest temperature (0.0587 K), from the smallest cell to the largest: 0.794, 0.842, 0.905
the largest cell's strongest wavevector at the 23 temperatures below the peak: 0 0 0 at 19; 0 0 0.5 at 4
its highest m there: 0.905
m stays large well above the peak of its variance, so that peak may lie below the temperature at which the order is lost
changes of that wavevector where m > 0.7: 0.06–0.07 K, [0.0, 0.0, 0.5] to [0.0, 0.0, 0.0]; 0.12–0.13 K, [0.0, 0.0, 0.0] to [0.0, 0.0, 0.5]; 0.13–0.15 K, [0.0, 0.0, 0.5] to [0.0, 0.0, 0.0]

The lowest order after its own relaxation in r²SCAN+U+D4, polymorph S17
state         atoms  volume (Å³ an atom)  space group  E (eV)         gap (eV)  moments (μB)
lowest order  22     21.673               P1           -112052.33671  0.715     Yb +0.98,-0.98,-0.98,+0.98



Our DFT code, the run with spin–orbit coupling, polymorph S17. Fully relativistic potentials give this energy a zero of its own.
r²SCAN+U gives a shell that isn't half full too little orbital moment, in an f shell by several times, so its orbital and total moments here are unreliable
Magnetization: |M| = 1.8297 μB,  M = (-1.8297, -0.0002, -0.0002) μB
E sigma→0 (E₀):  -111844.693882 eV
--- Hubbard shell moments (per corrected site; Tr N in electrons; μ in μ_B) ---
  shell 0 (Yb): Tr N=12.9931  μ_S=(-0.8853, -0.0002, -0.0003)  μ_L=(-0.5858, -0.0037, -0.0010)  μ=(-1.4711, -0.0039, -0.0012)
  shell 1 (Yb): Tr N=12.9943  μ_S=(-0.8859, +0.0000, +0.0000)  μ_L=(-0.5981, +0.0002, +0.0001)  μ=(-1.4840, +0.0002, +0.0001)
  shell 2 (Yb): Tr N=12.9946  μ_S=(-0.8861, -0.0000, +0.0000)  μ_L=(-0.6226, -0.0003, +0.0000)  μ=(-1.5087, -0.0004, +0.0000)
  shell 3 (Yb): Tr N=12.9961  μ_S=(+0.8848, -0.0001, +0.0000)  μ_L=(+0.6065, -0.0004, -0.0000)  μ=(+1.4913, -0.0005, -0.0000)

Our DFT code, high-frequency dielectric response in HSE06, polymorph S17
The run gave no tensor, so it sets no share of exact exchange, and the final method is HSE06+D4.

### Limits

An order is the lowest only among the collinear ones that were tried, and on the one state of the open shells that they started from. Any temperature is for classical spins with fitted couplings. For an open f shell that isn't half filled, those leave out the shell's large anisotropy, and the temperature is no prediction.

## Vibrations at the zone centre, in DFT: polymorph S17 of Yb4Pb3Se3N12

### The relaxed cell

A calculation with spin can converge on a state that isn't the lowest. With a U, here 5.63 eV on Yb, several fillings of a partly filled shell can each be self-consistent too. So a single point in r²SCAN+rVV10+U came before the relaxation, on a coarse k-mesh and with scf.lower_state_search set to standard. At that setting our DFT code can try other magnetic orders of the same cell and keep a lower one. It doesn't always try any, and no setting proves that a state is the lowest.

That run ended at an energy of -112022.6755 eV, with a net moment of 2.00 μB in its cell. The magnetic atoms kept the relative signs that they started with. The relaxed cell has a net moment of 2.00 μB, with opposed moments (3 Yb up, 1 Yb down). The table has each atom that was given a starting moment or ended either run with at least 0.3 μB. These moments needn't add up to the cell's.

| Atom | Start (μB) | After the single point (μB) | Relaxed (μB) |
|---|---:|---:|---:|
| Yb1 | 0.73 | 0.99 | 0.99 |
| Yb2 | -0.72 | -0.98 | -0.98 |
| Yb3 | 0.73 | 0.98 | 0.98 |
| Yb4 | 0.73 | 0.98 | 0.98 |

Frequencies are curvatures of the energy at its minimum, and a low one moves a lot with a small error in the structure. So the cell and the atoms were relaxed again with the settings that give the forces: r²SCAN+rVV10 with a Hubbard U of 5.63 eV on Yb in our DFT code, with projector-augmented waves up to 500 eV and a mesh of 9×8×2 k-points through Γ. All the runs here are without spin–orbit coupling. Our DFT code's steps follow, between which the energy can also shift slightly as the basis follows the cell. The aim was forces under 0.004 eV/Å and stresses under 0.01 GPa.

| Step | Energy above the lowest (meV/atom) | Largest force component (eV/Å) | Pressure (GPa) |
| --- | --- | --- | --- |
| 1 | 5.928 | 0.6455 | -0.234 |
| 2 | 2.179 | 0.1526 | -0.079 |
| 3 | 2.044 | 0.2043 | 0.191 |
| 4 | 1.913 | 0.0528 | -0.022 |
| 5 | 1.868 | 0.1326 | -0.072 |
| 6 | 1.833 | 0.0975 | -0.028 |
| 7 | 1.800 | 0.0921 | -0.015 |
| 8 | 1.752 | 0.2794 | -0.035 |
| 9 | 1.669 | 0.1316 | 0.011 |
| 10 | 1.535 | 0.3605 | -0.037 |
| 11 | 1.390 | 0.3107 | -0.068 |
| 12 | 1.248 | 0.2342 | -0.023 |
| 13 | 1.082 | 0.4600 | -0.147 |
| 14 | 1.014 | 0.2643 | -0.039 |
| 15 | 0.700 | 0.0728 | -0.103 |
| 16 | 0.471 | 0.1092 | -0.070 |
| 17 | 0.295 | 0.2306 | -0.010 |
| 18 | 0.203 | 0.2186 | -0.005 |
| 19 | 0.133 | 0.2548 | 0.017 |
| 20 | 0.090 | 0.2034 | -0.020 |
| 21 | 0.071 | 0.2137 | -0.068 |
| 22 | 0.053 | 0.1094 | -0.001 |
| 23 | 0.034 | 0.0540 | -0.010 |
| 24 | 0.034 | 0.0528 | -0.016 |
| 25 | 0.024 | 0.1164 | -0.024 |
| 26 | 0.014 | 0.0613 | -0.016 |
| 27 | 0.005 | 0.0381 | -0.002 |
| 28 | 0.003 | 0.0616 | -0.003 |
| 29 | 0.001 | 0.0366 | -0.001 |
| 30 | 0.000 | 0.0281 | 0.006 |
| 31 | 0.000 | 0.0282 | 0.005 |
| 32 | 0.000 | 0.0068 | 0.002 |
| 33 | 0.001 | 0.0094 | -0.002 |
| 34 | 0.001 | 0.0029 | -0.001 |
| 35 | 0.086 | 0.0033 | 0.001 |

The volume went from 21.643 to 21.183 Å³ per atom. The total energy at rest is -5091.9468 eV per atom, which compares only with runs of the same build and settings and the same U. The space group is P1 and the point group 1. The gap on this mesh is 0.52 eV. The primitive cell that it returned, averaged over that symmetry, has these vectors, as rows in Å. They fix the Cartesian axes x, y and z of every tensor below:

```
 3.8618   0.0006   0.0079
-0.0003   4.7052  -0.1806
-0.0650  -1.3771  25.7006
```

| Atom | Fractional coordinates in the primitive cell | Moment (μB) |
| --- | --- | --- |
| N1 | 0.65125 0.92351 0.36372 | 0.00 |
| N2 | 0.15465 0.35891 0.63606 | 0.00 |
| N3 | 0.21921 0.69190 0.09827 | 0.00 |
| N4 | 0.71842 0.59410 0.90008 | 0.00 |
| N5 | 0.64599 0.01431 0.54539 | 0.00 |
| N6 | 0.14571 0.26853 0.45429 | 0.00 |
| N7 | 0.29360 0.46660 0.45442 | 0.00 |
| N8 | 0.79286 0.81564 0.54509 | 0.00 |
| N9 | 0.71935 0.21229 0.14779 | 0.00 |
| N10 | 0.21830 0.06852 0.85638 | 0.00 |
| N11 | 0.28378 0.56568 0.63603 | 0.00 |
| N12 | 0.78739 0.71970 0.36365 | 0.00 |
| Se1 | 0.21963 0.75193 0.23331 | 0.00 |
| Se2 | 0.71801 0.51553 0.76613 | 0.00 |
| Se3 | 0.71891 0.15007 0.01283 | 0.00 |
| Yb1 | 0.21829 0.56980 0.85506 | 0.99 |
| Yb2 | 0.71937 0.71336 0.14548 | -0.98 |
| Yb3 | 0.71845 0.09249 0.90126 | 0.98 |
| Yb4 | 0.21922 0.19099 0.10090 | 0.98 |
| Pb1 | 0.21792 0.02511 0.76153 | 0.00 |
| Pb2 | 0.21886 0.64287 0.00041 | 0.00 |
| Pb3 | 0.71968 0.26098 0.24074 | 0.00 |

The spins are collinear and not all parallel, with 2.0 μB in the cell: opposed moments (3 Yb up, 1 Yb down); the magnetic calculations found this polymorph's lowest order in another arrangement of its atoms, so it isn't used here.

The U is the same as in the magnetic calculations, where it is calculated by linear response but marked as unsettled. A U belongs to its program's projectors, so this one is our DFT code's alone.

The tensors are averaged over the crystal's symmetry without its spins, which this order may break slightly.

### Displaced cells and force constants

Each atom that symmetry doesn't relate to an earlier one was moved by 0.015 Å, in as many directions as its site's symmetry needs, and in both senses unless symmetry turns one into the other. That takes 132 cells, where there would be 132 without symmetry. Our DFT code returned these energies in eV (at zero smearing) and forces along x, y and z in eV/Å, with the shifts in Å:

```
at rest; energy -112022.829932
N1 0.00068 -0.00105 -0.00008
N2 -0.00039 -0.00079 0.00008
N3 -0.00002 -0.00287 0.00008
N4 0.00036 0.00277 0.00042
N5 0.00084 -0.00094 -0.00006
N6 -0.00220 -0.00289 0.00044
N7 0.00212 0.00330 -0.00048
N8 -0.00066 0.00119 0.00010
N9 0.00032 0.00089 0.00010
N10 -0.00008 0.00136 -0.00012
N11 0.00047 0.00049 -0.00016
N12 -0.00078 0.00118 0.00018
Se1 0.00003 -0.00045 -0.00001
Se2 0.00006 0.00037 0.00007
Se3 0.00000 0.00018 0.00008
Yb1 -0.00003 -0.00266 -0.00001
Yb2 -0.00038 0.00047 -0.00021
Yb3 -0.00018 -0.00167 -0.00030
Yb4 -0.00011 0.00029 0.00002
Pb1 -0.00021 -0.00039 0.00002
Pb2 0.00006 0.00066 0.00000
Pb3 0.00011 0.00056 -0.00016

N1 moved by 0.01500 0.00000 0.00003; energy -112022.826091
N1 -0.51140 0.95494 -0.03498
N2 -0.00043 -0.00083 0.00007
N3 0.00004 -0.00289 -0.00002
N4 0.00036 0.00276 0.00009
N5 0.00083 -0.00093 -0.00002
N6 -0.00081 -0.00266 0.00056
N7 0.00184 0.00308 -0.00105
N8 -0.00064 0.00119 0.00012
N9 0.00038 0.00085 -0.00051
N10 -0.00008 0.00135 -0.00046
N11 0.00050 0.00052 -0.00017
N12 0.50955 -0.95486 0.03666
Se1 0.00075 -0.00030 0.00056
Se2 0.00006 0.00036 -0.00011
Se3 0.00000 0.00017 -0.00020
Yb1 -0.00003 -0.00264 0.00023
Yb2 -0.00050 0.00049 -0.00040
Yb3 -0.00018 -0.00166 -0.00001
Yb4 -0.00013 0.00028 0.00022
Pb1 -0.00021 -0.00038 0.00033
Pb2 0.00006 0.00067 0.00032
Pb3 0.00001 0.00048 -0.00124

N1 moved by -0.01500 0.00000 -0.00003; energy -112022.826035
N1 0.51994 -0.91680 0.03321
N2 -0.00035 -0.00076 0.00008
N3 -0.00009 -0.00286 0.00019
N4 0.00036 0.00278 0.00076
N5 0.00084 -0.00095 -0.00010
N6 -0.00359 -0.00313 0.00037
N7 0.00240 0.00356 0.00010
N8 -0.00067 0.00120 0.00007
N9 0.00025 0.00092 0.00070
N10 -0.00008 0.00137 0.00024
N11 0.00043 0.00046 -0.00015
N12 -0.51832 0.91695 -0.03487
Se1 -0.00070 -0.00060 -0.00055
Se2 0.00006 0.00037 0.00025
Se3 -0.00001 0.00020 0.00037
Yb1 -0.00003 -0.00267 -0.00026
Yb2 -0.00026 0.00045 -0.00003
Yb3 -0.00018 -0.00168 -0.00061
Yb4 -0.00009 0.00029 -0.00019
Pb1 -0.00021 -0.00040 -0.00030
Pb2 0.00006 0.00065 -0.00034
Pb3 0.00020 0.00063 0.00103

N1 moved by 0.00000 0.01499 -0.00058; energy -112022.817409
N1 0.88535 -1.64448 0.05984
N2 -0.00035 -0.00076 0.00008
N3 -0.00003 -0.00285 0.00023
N4 0.00036 0.00278 0.00078
N5 0.00084 -0.00094 -0.00012
N6 -0.00261 -0.00336 0.00143
N7 0.00256 0.00475 -0.00050
N8 -0.00066 0.00119 0.00005
N9 0.00031 0.00093 0.00015
N10 -0.00008 0.00138 0.00026
N11 0.00043 0.00046 -0.00015
N12 -0.88552 1.64300 -0.06273
Se1 0.00000 -0.00048 -0.00007
Se2 0.00006 0.00038 0.00025
Se3 0.00000 0.00019 0.00040
Yb1 -0.00003 -0.00267 -0.00028
Yb2 -0.00036 0.00047 -0.00003
Yb3 -0.00018 -0.00168 -0.00062
Yb4 -0.00011 0.00025 -0.00023
Pb1 -0.00021 -0.00040 -0.00032
Pb2 0.00006 0.00065 -0.00036
Pb3 0.00017 0.00117 0.00193

N1 moved by 0.00000 -0.01499 0.00058; energy -112022.816726
N1 -0.99168 1.78521 -0.06538
N2 -0.00042 -0.00082 0.00007
N3 -0.00002 -0.00289 -0.00005
N4 0.00036 0.00276 0.00009
N5 0.00083 -0.00094 0.00001
N6 -0.00181 -0.00244 -0.00052
N7 0.00171 0.00188 -0.00047
N8 -0.00065 0.00120 0.00014
N9 0.00032 0.00083 0.00006
N10 -0.00008 0.00135 -0.00046
N11 0.00050 0.00052 -0.00016
N12 0.99165 -1.78346 0.06830
Se1 0.00004 -0.00045 0.00003
Se2 0.00006 0.00036 -0.00010
Se3 0.00000 0.00018 -0.00021
Yb1 -0.00003 -0.00264 0.00023
Yb2 -0.00039 0.00047 -0.00039
Yb3 -0.00018 -0.00166 -0.00001
Yb4 -0.00010 0.00032 0.00024
Pb1 -0.00021 -0.00038 0.00033
Pb2 0.00006 0.00066 0.00033
Pb3 0.00005 -0.00007 -0.00207

N1 moved by -0.00004 -0.00080 0.01498; energy -112022.829808
N1 -0.07526 0.13769 -0.00825
N2 -0.00039 -0.00079 0.00007
N3 -0.00002 -0.00289 0.00024
N4 0.00036 0.00277 0.00045
N5 0.00080 -0.00088 -0.00011
N6 -0.00209 -0.00181 0.00208
N7 0.00152 0.00317 -0.00024
N8 -0.00063 0.00115 0.00006
N9 0.00032 0.00096 0.00011
N10 -0.00008 0.00136 -0.00010
N11 0.00046 0.00049 -0.00016
N12 0.07570 -0.13856 0.00392
Se1 -0.00011 -0.00064 0.00158
Se2 0.00006 0.00037 0.00008
Se3 0.00000 0.00018 0.00005
Yb1 -0.00003 -0.00266 -0.00003
Yb2 -0.00037 0.00046 -0.00020
Yb3 -0.00018 -0.00167 -0.00031
Yb4 -0.00013 0.00029 0.00000
Pb1 -0.00021 -0.00039 0.00000
Pb2 0.00006 0.00065 -0.00002
Pb3 0.00020 0.00073 0.00075

N1 moved by 0.00004 0.00080 -0.01498; energy -112022.829773
N1 0.09024 -0.16495 0.01380
N2 -0.00039 -0.00079 0.00008
N3 -0.00003 -0.00286 -0.00009
N4 0.00036 0.00277 0.00039
N5 0.00088 -0.00100 -0.00001
N6 -0.00232 -0.00393 -0.00114
N7 0.00271 0.00344 -0.00069
N8 -0.00069 0.00124 0.00013
N9 0.00032 0.00081 0.00009
N10 -0.00008 0.00136 -0.00014
N11 0.00047 0.00049 -0.00015
N12 -0.09089 0.16600 -0.00926
Se1 0.00019 -0.00026 -0.00166
Se2 0.00006 0.00037 0.00005
Se3 -0.00001 0.00018 0.00011
Yb1 -0.00003 -0.00265 0.00000
Yb2 -0.00039 0.00049 -0.00022
Yb3 -0.00018 -0.00167 -0.00030
Yb4 -0.00009 0.00028 0.00004
Pb1 -0.00021 -0.00039 0.00005
Pb2 0.00006 0.00067 0.00002
Pb3 0.00001 0.00040 -0.00112

N2 moved by 0.01500 0.00000 0.00003; energy -112022.826465
N1 0.00064 -0.00101 -0.00008
N2 -0.45978 -0.92003 0.03456
N3 -0.00002 -0.00286 0.00043
N4 0.00044 0.00277 0.00048
N5 0.00220 -0.00113 -0.00022
N6 -0.00221 -0.00289 0.00041
N7 0.00213 0.00330 -0.00050
N8 -0.00093 0.00136 0.00066
N9 0.00032 0.00090 0.00045
N10 -0.00005 0.00141 0.00034
N11 0.45814 0.91979 -0.03575
N12 -0.00075 0.00114 0.00018
Se1 0.00003 -0.00045 0.00015
Se2 0.00081 0.00031 -0.00047
Se3 0.00000 0.00019 0.00028
Yb1 -0.00016 -0.00264 0.00019
Yb2 -0.00038 0.00046 -0.00046
Yb3 -0.00019 -0.00167 -0.00045
Yb4 -0.00011 0.00027 -0.00026
Pb1 -0.00029 -0.00041 0.00078
Pb2 0.00006 0.00065 -0.00031
Pb3 0.00011 0.00055 -0.00044

N2 moved by -0.01500 0.00000 -0.00003; energy -112022.826425
N1 0.00071 -0.00109 -0.00008
N2 0.46937 0.88438 -0.03291
N3 -0.00002 -0.00289 -0.00030
N4 0.00028 0.00278 0.00033
N5 -0.00054 -0.00073 0.00005
N6 -0.00219 -0.00288 0.00048
N7 0.00211 0.00330 -0.00045
N8 -0.00038 0.00099 -0.00048
N9 0.00032 0.00087 -0.00027
N10 -0.00012 0.00132 -0.00058
N11 -0.46754 -0.88472 0.03410
N12 -0.00082 0.00121 0.00017
Se1 0.00003 -0.00046 -0.00018
Se2 -0.00070 0.00042 0.00058
Se3 0.00000 0.00017 -0.00014
Yb1 0.00011 -0.00267 -0.00020
Yb2 -0.00038 0.00048 0.00006
Yb3 -0.00017 -0.00166 -0.00014
Yb4 -0.00011 0.00030 0.00032
Pb1 -0.00012 -0.00037 -0.00084
Pb2 0.00006 0.00067 0.00033
Pb3 0.00011 0.00057 0.00014

N2 moved by 0.00000 0.01499 -0.00058; energy -112022.816270
N1 0.00064 -0.00102 -0.00008
N2 -0.95785 -1.84576 0.06859
N3 -0.00002 -0.00286 0.00042
N4 0.00035 0.00275 0.00044
N5 0.00125 -0.00143 0.00088
N6 -0.00221 -0.00289 0.00037
N7 0.00212 0.00330 -0.00053
N8 -0.00112 0.00263 0.00009
N9 0.00032 0.00090 0.00044
N10 -0.00009 0.00142 -0.00004
N11 0.95814 1.84397 -0.07110
N12 -0.00075 0.00115 0.00018
Se1 0.00003 -0.00045 0.00015
Se2 -0.00008 0.00044 -0.00013
Se3 0.00000 0.00019 0.00028
Yb1 0.00000 -0.00263 0.00025
Yb2 -0.00038 0.00046 -0.00045
Yb3 -0.00018 -0.00169 -0.00044
Yb4 -0.00011 0.00027 -0.00025
Pb1 -0.00024 0.00006 0.00166
Pb2 0.00006 0.00065 -0.00029
Pb3 0.00011 0.00055 -0.00043

N2 moved by 0.00000 -0.01499 0.00058; energy -112022.817053
N1 0.00071 -0.00108 -0.00008
N2 0.85135 1.69234 -0.06262
N3 -0.00002 -0.00289 -0.00031
N4 0.00037 0.00279 0.00037
N5 0.00039 -0.00043 -0.00101
N6 -0.00219 -0.00288 0.00051
N7 0.00211 0.00330 -0.00043
N8 -0.00017 -0.00027 0.00012
N9 0.00032 0.00087 -0.00028
N10 -0.00007 0.00131 -0.00020
N11 -0.85148 -1.69116 0.06512
N12 -0.00082 0.00121 0.00017
Se1 0.00003 -0.00046 -0.00019
Se2 0.00017 0.00031 0.00028
Se3 0.00000 0.00017 -0.00014
Yb1 -0.00005 -0.00268 -0.00027
Yb2 -0.00038 0.00048 0.00006
Yb3 -0.00019 -0.00165 -0.00014
Yb4 -0.00011 0.00030 0.00033
Pb1 -0.00017 -0.00083 -0.00177
Pb2 0.00006 0.00067 0.00033
Pb3 0.00011 0.00057 0.00014

N2 moved by -0.00004 -0.00080 0.01498; energy -112022.829767
N1 0.00067 -0.00105 -0.00008
N2 0.08912 0.17374 -0.01390
N3 -0.00002 -0.00287 0.00012
N4 0.00033 0.00279 0.00062
N5 0.00067 0.00007 0.00153
N6 -0.00216 -0.00283 0.00039
N7 0.00209 0.00325 -0.00051
N8 -0.00010 0.00106 0.00027
N9 0.00032 0.00089 0.00014
N10 -0.00007 0.00142 -0.00023
N11 -0.08939 -0.17512 0.00950
N12 -0.00078 0.00117 0.00017
Se1 0.00003 -0.00045 0.00001
Se2 0.00016 0.00025 0.00189
Se3 0.00000 0.00018 0.00010
Yb1 -0.00003 -0.00266 0.00003
Yb2 -0.00038 0.00047 -0.00023
Yb3 -0.00017 -0.00168 -0.00034
Yb4 -0.00011 0.00029 -0.00001
Pb1 -0.00036 -0.00014 0.00077
Pb2 0.00006 0.00066 -0.00005
Pb3 0.00011 0.00056 -0.00019

N2 moved by 0.00004 0.00080 -0.01498; energy -112022.829800
N1 0.00068 -0.00105 -0.00008
N2 -0.07701 -0.14995 0.00806
N3 -0.00002 -0.00287 0.00002
N4 0.00038 0.00276 0.00021
N5 0.00099 -0.00198 -0.00171
N6 -0.00224 -0.00295 0.00049
N7 0.00215 0.00335 -0.00044
N8 -0.00123 0.00131 -0.00010
N9 0.00032 0.00088 0.00006
N10 -0.00009 0.00130 -0.00001
N11 0.07745 0.15079 -0.00385
N12 -0.00079 0.00118 0.00018
Se1 0.00003 -0.00045 -0.00003
Se2 -0.00003 0.00048 -0.00170
Se3 0.00000 0.00018 0.00006
Yb1 -0.00003 -0.00265 -0.00004
Yb2 -0.00038 0.00047 -0.00018
Yb3 -0.00020 -0.00166 -0.00026
Yb4 -0.00011 0.00029 0.00006
Pb1 -0.00006 -0.00065 -0.00068
Pb2 0.00006 0.00066 0.00005
Pb3 0.00011 0.00056 -0.00012

N3 moved by 0.01500 0.00000 0.00003; energy -112022.829038
N1 0.00074 -0.00105 -0.00007
N2 -0.00039 -0.00079 0.00008
N3 -0.11918 -0.00297 -0.00275
N4 -0.00130 0.00277 0.00047
N5 0.00084 -0.00094 -0.00006
N6 -0.00220 -0.00288 0.00044
N7 0.00212 0.00330 -0.00048
N8 -0.00066 0.00119 0.00010
N9 0.01628 0.00087 0.00005
N10 -0.00064 0.00138 -0.00014
N11 0.00046 0.00049 -0.00016
N12 -0.00072 0.00118 0.00017
Se1 0.01236 -0.00049 0.00001
Se2 0.00006 0.00037 0.00004
Se3 0.00932 0.00018 0.00004
Yb1 0.00030 -0.00273 -0.00003
Yb2 0.04897 0.00062 0.00226
Yb3 0.00053 -0.00159 -0.00026
Yb4 0.02627 0.00026 0.00043
Pb1 -0.00019 -0.00040 0.00001
Pb2 0.00730 0.00066 0.00001
Pb3 -0.00026 0.00057 -0.00017

N3 moved by -0.01500 0.00000 -0.00003; energy -112022.829039
N1 0.00061 -0.00105 -0.00008
N2 -0.00039 -0.00079 0.00007
N3 0.11912 -0.00296 -0.00227
N4 0.00202 0.00277 0.00047
N5 0.00084 -0.00094 -0.00006
N6 -0.00220 -0.00289 0.00044
N7 0.00212 0.00330 -0.00048
N8 -0.00066 0.00119 0.00010
N9 -0.01562 0.00091 -0.00001
N10 0.00047 0.00138 -0.00014
N11 0.00046 0.00049 -0.00016
N12 -0.00085 0.00117 0.00018
Se1 -0.01229 -0.00045 -0.00005
Se2 0.00006 0.00038 0.00004
Se3 -0.00933 0.00017 0.00000
Yb1 -0.00035 -0.00273 -0.00003
Yb2 -0.04971 0.00057 0.00207
Yb3 -0.00089 -0.00159 -0.00026
Yb4 -0.02650 0.00025 0.00032
Pb1 -0.00022 -0.00040 0.00001
Pb2 -0.00718 0.00066 -0.00002
Pb3 0.00047 0.00055 -0.00017

N3 moved by 0.00000 0.01499 -0.00058; energy -112022.829168
N1 0.00066 -0.00103 -0.00010
N2 -0.00039 -0.00079 0.00008
N3 -0.00001 -0.09896 0.00435
N4 0.00036 0.00410 0.00045
N5 0.00084 -0.00094 -0.00006
N6 -0.00220 -0.00289 0.00044
N7 0.00212 0.00330 -0.00048
N8 -0.00066 0.00119 0.00010
N9 0.00031 0.02764 0.00014
N10 -0.00008 0.00152 -0.00010
N11 0.00046 0.00049 -0.00016
N12 -0.00077 0.00117 0.00018
Se1 0.00003 -0.00021 -0.00068
Se2 0.00006 0.00046 0.00006
Se3 0.00000 0.01372 -0.00054
Yb1 -0.00003 -0.00260 -0.00007
Yb2 -0.00038 0.02998 -0.00285
Yb3 -0.00018 -0.00136 -0.00029
Yb4 -0.00011 0.01585 0.00041
Pb1 -0.00021 -0.00044 0.00000
Pb2 0.00006 0.00934 -0.00041
Pb3 0.00010 0.00044 -0.00048

N3 moved by 0.00000 -0.01499 0.00058; energy -112022.829257
N1 0.00068 -0.00106 -0.00006
N2 -0.00039 -0.00079 0.00008
N3 -0.00004 0.09273 -0.00424
N4 0.00036 0.00143 0.00053
N5 0.00084 -0.00094 -0.00006
N6 -0.00220 -0.00289 0.00044
N7 0.00212 0.00330 -0.00048
N8 -0.00066 0.00120 0.00010
N9 0.00033 -0.02585 0.00097
N10 -0.00008 0.00121 -0.00017
N11 0.00047 0.00049 -0.00016
N12 -0.00079 0.00118 0.00017
Se1 0.00003 -0.00070 0.00039
Se2 0.00006 0.00028 0.00008
Se3 -0.00001 -0.01338 0.00029
Yb1 -0.00003 -0.00273 -0.00004
Yb2 -0.00037 -0.02900 0.00199
Yb3 -0.00018 -0.00194 -0.00016
Yb4 -0.00011 -0.01483 -0.00013
Pb1 -0.00021 -0.00034 0.00003
Pb2 0.00006 -0.00802 0.00050
Pb3 0.00011 0.00065 -0.00010

N3 moved by -0.00004 -0.00080 0.01498; energy -112022.828710
N1 0.00057 -0.00090 0.00009
N2 -0.00003 -0.00043 0.00014
N3 0.00038 0.00032 -0.16300
N4 0.00035 0.00277 0.00521
N5 0.00084 -0.00095 -0.00006
N6 -0.00221 -0.00290 0.00045
N7 0.00213 0.00331 -0.00048
N8 -0.00067 0.00121 0.00010
N9 0.00036 -0.00191 -0.02439
N10 -0.00009 0.00136 0.00160
N11 0.00011 0.00013 -0.00006
N12 -0.00068 0.00105 0.00036
Se1 -0.00001 -0.00023 0.01455
Se2 0.00005 0.00050 0.00205
Se3 0.00001 -0.00100 -0.00851
Yb1 -0.00002 -0.00275 -0.00144
Yb2 -0.00058 0.00039 0.08364
Yb3 -0.00019 -0.00144 0.00222
Yb4 -0.00025 0.00034 0.06235
Pb1 -0.00020 -0.00054 -0.00256
Pb2 0.00001 0.00067 0.02644
Pb3 0.00010 0.00100 0.00129

N3 moved by 0.00004 0.00080 -0.01498; energy -112022.828695
N1 0.00078 -0.00119 -0.00025
N2 -0.00076 -0.00117 0.00001
N3 -0.00042 -0.00591 0.16484
N4 0.00037 0.00278 -0.00459
N5 0.00083 -0.00092 -0.00006
N6 -0.00220 -0.00288 0.00044
N7 0.00211 0.00329 -0.00048
N8 -0.00065 0.00117 0.00009
N9 0.00028 0.00362 0.02446
N10 -0.00008 0.00136 -0.00189
N11 0.00083 0.00086 -0.00026
N12 -0.00089 0.00130 -0.00001
Se1 0.00007 -0.00066 -0.01449
Se2 0.00007 0.00024 -0.00193
Se3 -0.00002 0.00142 0.00896
Yb1 -0.00003 -0.00256 0.00154
Yb2 -0.00018 0.00061 -0.08256
Yb3 -0.00018 -0.00190 -0.00282
Yb4 0.00003 0.00016 -0.06270
Pb1 -0.00021 -0.00024 0.00263
Pb2 0.00012 0.00050 -0.02941
Pb3 0.00011 0.00011 -0.00153

N4 moved by 0.01500 0.00000 0.00003; energy -112022.829049
N1 0.00068 -0.00105 -0.00008
N2 -0.00031 -0.00081 0.00005
N3 -0.00168 -0.00288 0.00012
N4 -0.11819 0.00287 0.00297
N5 0.00084 -0.00094 -0.00006
N6 -0.00220 -0.00288 0.00044
N7 0.00212 0.00330 -0.00048
N8 -0.00066 0.00120 0.00010
N9 -0.00008 0.00089 0.00007
N10 0.02364 0.00140 -0.00010
N11 0.00055 0.00050 -0.00013
N12 -0.00078 0.00118 0.00018
Se1 0.00004 -0.00046 -0.00003
Se2 0.01282 0.00039 0.00008
Se3 0.00192 0.00019 0.00002
Yb1 0.05444 -0.00285 -0.00237
Yb2 -0.00036 0.00050 -0.00019
Yb3 0.02941 -0.00162 -0.00054
Yb4 0.00031 0.00027 0.00009
Pb1 -0.00101 -0.00039 0.00002
Pb2 -0.00161 0.00066 0.00000
Pb3 0.00011 0.00056 -0.00015

N4 moved by -0.01500 0.00000 -0.00003; energy -112022.829038
N1 0.00068 -0.00105 -0.00008
N2 -0.00047 -0.00078 0.00010
N3 0.00163 -0.00288 0.00013
N4 0.11888 0.00295 0.00351
N5 0.00084 -0.00094 -0.00006
N6 -0.00220 -0.00288 0.00044
N7 0.00212 0.00330 -0.00048
N8 -0.00066 0.00120 0.00010
N9 0.00072 0.00089 0.00007
N10 -0.02380 0.00133 -0.00020
N11 0.00039 0.00049 -0.00018
N12 -0.00078 0.00118 0.00017
Se1 0.00002 -0.00046 -0.00003
Se2 -0.01271 0.00033 0.00003
Se3 -0.00193 0.00018 0.00000
Yb1 -0.05448 -0.00279 -0.00265
Yb2 -0.00039 0.00049 -0.00019
Yb3 -0.02977 -0.00164 -0.00067
Yb4 -0.00053 0.00026 0.00009
Pb1 0.00060 -0.00038 0.00003
Pb2 0.00173 0.00065 0.00000
Pb3 0.00010 0.00056 -0.00015

N4 moved by 0.00000 0.01499 -0.00058; energy -112022.829324
N1 0.00068 -0.00105 -0.00008
N2 -0.00040 -0.00082 0.00008
N3 -0.00002 -0.00155 -0.00014
N4 0.00034 -0.08384 0.00251
N5 0.00084 -0.00094 -0.00006
N6 -0.00220 -0.00289 0.00044
N7 0.00212 0.00330 -0.00048
N8 -0.00066 0.00119 0.00010
N9 0.00032 0.00089 0.00019
N10 -0.00007 0.03464 -0.00234
N11 0.00049 0.00051 -0.00014
N12 -0.00078 0.00118 0.00017
Se1 0.00003 -0.00035 -0.00006
Se2 0.00004 0.00083 0.00053
Se3 0.00000 0.00509 0.00044
Yb1 -0.00002 0.03235 0.00041
Yb2 -0.00038 0.00012 -0.00029
Yb3 -0.00018 0.00635 -0.00123
Yb4 -0.00011 -0.00013 -0.00022
Pb1 -0.00020 -0.00048 0.00047
Pb2 0.00006 0.00519 -0.00017
Pb3 0.00011 0.00043 -0.00015

N4 moved by 0.00000 -0.01499 0.00058; energy -112022.829244
N1 0.00068 -0.00105 -0.00008
N2 -0.00039 -0.00078 0.00007
N3 -0.00002 -0.00422 0.00010
N4 0.00037 0.08892 -0.00202
N5 0.00084 -0.00094 -0.00006
N6 -0.00220 -0.00289 0.00044
N7 0.00212 0.00330 -0.00048
N8 -0.00066 0.00119 0.00010
N9 0.00032 0.00089 0.00007
N10 -0.00009 -0.03195 0.00099
N11 0.00046 0.00049 -0.00017
N12 -0.00078 0.00118 0.00018
Se1 0.00003 -0.00057 -0.00002
Se2 0.00007 -0.00003 -0.00021
Se3 -0.00001 -0.00471 0.00016
Yb1 -0.00003 -0.03766 0.00033
Yb2 -0.00038 0.00086 -0.00013
Yb3 -0.00018 -0.00920 0.00059
Yb4 -0.00011 0.00067 0.00017
Pb1 -0.00021 -0.00032 -0.00016
Pb2 0.00006 -0.00388 0.00027
Pb3 0.00011 0.00069 -0.00017

N4 moved by -0.00004 -0.00080 0.01498; energy -112022.828892
N1 0.00033 -0.00070 -0.00003
N2 -0.00031 -0.00075 0.00028
N3 -0.00003 -0.00280 0.00505
N4 0.00067 0.00438 -0.13871
N5 0.00085 -0.00096 -0.00005
N6 -0.00220 -0.00289 0.00044
N7 0.00212 0.00330 -0.00048
N8 -0.00067 0.00121 0.00010
N9 0.00031 0.00104 0.00239
N10 -0.00004 -0.00336 -0.02293
N11 0.00039 0.00045 0.00004
N12 -0.00044 0.00083 0.00025
Se1 0.00003 -0.00040 0.00168
Se2 0.00002 0.00162 0.01350
Se3 0.00000 -0.00029 -0.00069
Yb1 -0.00019 -0.00196 0.08243
Yb2 -0.00037 0.00043 -0.00203
Yb3 -0.00031 0.00076 0.05672
Yb4 -0.00011 0.00024 -0.00052
Pb1 -0.00021 -0.00100 0.00237
Pb2 0.00005 0.00032 0.00272
Pb3 0.00011 0.00049 -0.00253

N4 moved by 0.00004 0.00080 -0.01498; energy -112022.828880
N1 0.00101 -0.00139 -0.00012
N2 -0.00047 -0.00084 -0.00014
N3 -0.00002 -0.00296 -0.00476
N4 0.00004 0.00131 0.14032
N5 0.00082 -0.00092 -0.00006
N6 -0.00220 -0.00288 0.00044
N7 0.00212 0.00330 -0.00048
N8 -0.00065 0.00117 0.00009
N9 0.00032 0.00074 -0.00215
N10 -0.00012 0.00620 0.02285
N11 0.00054 0.00053 -0.00036
N12 -0.00112 0.00151 0.00010
Se1 0.00004 -0.00051 -0.00168
Se2 0.00010 -0.00091 -0.01349
Se3 0.00000 0.00061 0.00080
Yb1 0.00015 -0.00354 -0.08388
Yb2 -0.00038 0.00053 0.00156
Yb3 -0.00005 -0.00411 -0.05700
Yb4 -0.00011 0.00032 0.00050
Pb1 -0.00020 0.00021 -0.00239
Pb2 0.00006 0.00101 -0.00234
Pb3 0.00010 0.00063 0.00217

N5 moved by 0.01500 0.00000 0.00003; energy -112022.825390
N1 0.00067 -0.00104 -0.00012
N2 0.00098 -0.00037 -0.00004
N3 -0.00002 -0.00287 0.00008
N4 0.00036 0.00277 0.00043
N5 -0.60606 1.01881 -0.03180
N6 -0.00086 -0.00260 0.00043
N7 0.00182 0.00304 0.00008
N8 0.60409 -1.01854 0.03194
N9 0.00032 0.00089 0.00011
N10 -0.00008 0.00136 -0.00013
N11 0.00020 0.00002 -0.00069
N12 -0.00077 0.00117 0.00015
Se1 0.00003 -0.00045 -0.00001
Se2 0.00006 0.00037 0.00010
Se3 0.00000 0.00018 0.00008
Yb1 -0.00003 -0.00266 -0.00002
Yb2 -0.00038 0.00047 -0.00021
Yb3 -0.00018 -0.00167 -0.00030
Yb4 -0.00011 0.00029 0.00002
Pb1 -0.00021 -0.00038 0.00009
Pb2 0.00006 0.00066 -0.00001
Pb3 0.00011 0.00056 -0.00017

N5 moved by -0.01500 0.00000 -0.00003; energy -112022.825357
N1 0.00068 -0.00106 -0.00004
N2 -0.00176 -0.00123 0.00023
N3 -0.00002 -0.00287 0.00007
N4 0.00036 0.00277 0.00040
N5 0.60922 -0.97053 0.03019
N6 -0.00354 -0.00319 0.00042
N7 0.00242 0.00359 -0.00105
N8 -0.60687 0.97075 -0.03024
N9 0.00032 0.00088 0.00009
N10 -0.00008 0.00136 -0.00012
N11 0.00072 0.00099 0.00039
N12 -0.00080 0.00118 0.00020
Se1 0.00003 -0.00045 -0.00001
Se2 0.00006 0.00037 0.00003
Se3 0.00000 0.00018 0.00008
Yb1 -0.00003 -0.00265 0.00000
Yb2 -0.00038 0.00047 -0.00020
Yb3 -0.00018 -0.00167 -0.00030
Yb4 -0.00011 0.00029 0.00003
Pb1 -0.00021 -0.00040 -0.00004
Pb2 0.00006 0.00066 0.00001
Pb3 0.00011 0.00056 -0.00015

N5 moved by 0.00000 0.01499 -0.00058; energy -112022.817925
N1 0.00068 -0.00105 -0.00002
N2 -0.00060 -0.00131 0.00102
N3 -0.00002 -0.00287 0.00006
N4 0.00036 0.00277 0.00040
N5 0.94281 -1.57837 0.04951
N6 -0.00252 -0.00337 -0.00053
N7 0.00244 0.00467 -0.00056
N8 -0.94261 1.57680 -0.04930
N9 0.00032 0.00088 0.00009
N10 -0.00008 0.00136 -0.00012
N11 0.00064 0.00196 -0.00022
N12 -0.00079 0.00118 0.00022
Se1 0.00003 -0.00045 -0.00001
Se2 0.00006 0.00036 0.00002
Se3 0.00000 0.00018 0.00007
Yb1 -0.00003 -0.00265 0.00000
Yb2 -0.00038 0.00047 -0.00020
Yb3 -0.00018 -0.00167 -0.00029
Yb4 -0.00011 0.00029 0.00003
Pb1 -0.00021 -0.00040 -0.00006
Pb2 0.00006 0.00066 0.00001
Pb3 0.00011 0.00056 -0.00014

N5 moved by 0.00000 -0.01499 0.00058; energy -112022.817309
N1 0.00067 -0.00105 -0.00014
N2 -0.00021 -0.00031 -0.00085
N3 -0.00002 -0.00287 0.00009
N4 0.00036 0.00277 0.00043
N5 -1.05118 1.70520 -0.05326
N6 -0.00191 -0.00243 0.00139
N7 0.00183 0.00196 -0.00040
N8 1.05132 -1.70311 0.05314
N9 0.00032 0.00089 0.00012
N10 -0.00008 0.00136 -0.00012
N11 0.00032 -0.00094 -0.00011
N12 -0.00078 0.00117 0.00013
Se1 0.00003 -0.00045 -0.00001
Se2 0.00006 0.00037 0.00011
Se3 0.00000 0.00018 0.00009
Yb1 -0.00003 -0.00266 -0.00002
Yb2 -0.00038 0.00047 -0.00022
Yb3 -0.00018 -0.00167 -0.00031
Yb4 -0.00011 0.00029 0.00001
Pb1 -0.00021 -0.00038 0.00010
Pb2 0.00006 0.00066 -0.00001
Pb3 0.00011 0.00056 -0.00018

N5 moved by -0.00004 -0.00080 0.01498; energy -112022.829831
N1 0.00071 -0.00112 -0.00013
N2 -0.00053 0.00025 0.00173
N3 -0.00002 -0.00287 0.00008
N4 0.00036 0.00277 0.00042
N5 -0.07417 0.12268 -0.00612
N6 -0.00220 -0.00374 0.00220
N7 0.00267 0.00324 -0.00024
N8 0.07451 -0.12240 0.00247
N9 0.00032 0.00089 0.00010
N10 -0.00008 0.00136 -0.00012
N11 -0.00011 0.00035 0.00006
N12 -0.00081 0.00122 0.00013
Se1 0.00003 -0.00045 -0.00001
Se2 0.00006 0.00037 0.00005
Se3 0.00000 0.00018 0.00008
Yb1 -0.00003 -0.00266 -0.00002
Yb2 -0.00038 0.00047 -0.00021
Yb3 -0.00018 -0.00167 -0.00031
Yb4 -0.00011 0.00029 0.00002
Pb1 -0.00020 -0.00038 -0.00002
Pb2 0.00006 0.00066 0.00000
Pb3 0.00011 0.00056 -0.00017

N5 moved by 0.00004 0.00080 -0.01498; energy -112022.829799
N1 0.00064 -0.00098 -0.00002
N2 -0.00027 -0.00181 -0.00152
N3 -0.00002 -0.00287 0.00007
N4 0.00036 0.00277 0.00041
N5 0.09096 -0.14970 0.01115
N6 -0.00221 -0.00201 -0.00140
N7 0.00156 0.00338 -0.00076
N8 -0.09089 0.14984 -0.00742
N9 0.00032 0.00088 0.00010
N10 -0.00008 0.00136 -0.00012
N11 0.00104 0.00065 -0.00035
N12 -0.00076 0.00113 0.00022
Se1 0.00003 -0.00045 -0.00001
Se2 0.00006 0.00037 0.00008
Se3 0.00000 0.00018 0.00008
Yb1 -0.00003 -0.00265 0.00000
Yb2 -0.00038 0.00047 -0.00020
Yb3 -0.00018 -0.00167 -0.00030
Yb4 -0.00011 0.00029 0.00003
Pb1 -0.00021 -0.00040 0.00007
Pb2 0.00006 0.00066 0.00000
Pb3 0.00011 0.00056 -0.00015

N6 moved by 0.01500 0.00000 0.00003; energy -112022.825277
N1 0.00207 -0.00143 0.00000
N2 -0.00040 -0.00080 0.00011
N3 -0.00002 -0.00287 0.00007
N4 0.00036 0.00277 0.00041
N5 0.00218 -0.00124 -0.00004
N6 -0.61793 -1.02783 0.03486
N7 0.61570 1.02823 -0.03496
N8 -0.00095 0.00146 -0.00047
N9 0.00032 0.00089 0.00011
N10 -0.00008 0.00136 -0.00012
N11 0.00048 0.00050 -0.00013
N12 -0.00107 0.00160 0.00073
Se1 0.00003 -0.00046 -0.00004
Se2 0.00006 0.00037 0.00007
Se3 0.00000 0.00018 0.00008
Yb1 -0.00003 -0.00266 -0.00001
Yb2 -0.00038 0.00047 -0.00020
Yb3 -0.00018 -0.00167 -0.00030
Yb4 -0.00011 0.00029 0.00002
Pb1 -0.00021 -0.00039 0.00003
Pb2 0.00006 0.00066 0.00000
Pb3 0.00011 0.00055 -0.00024

N6 moved by -0.01500 0.00000 -0.00003; energy -112022.825339
N1 -0.00071 -0.00065 -0.00020
N2 -0.00038 -0.00079 0.00004
N3 -0.00002 -0.00287 0.00008
N4 0.00036 0.00277 0.00042
N5 -0.00050 -0.00062 -0.00003
N6 0.61437 0.97094 -0.03219
N7 -0.61228 -0.97050 0.03222
N8 -0.00037 0.00089 0.00067
N9 0.00032 0.00089 0.00009
N10 -0.00008 0.00136 -0.00012
N11 0.00045 0.00048 -0.00019
N12 -0.00050 0.00072 -0.00038
Se1 0.00003 -0.00045 0.00002
Se2 0.00006 0.00037 0.00006
Se3 0.00000 0.00018 0.00008
Yb1 -0.00003 -0.00266 -0.00001
Yb2 -0.00038 0.00047 -0.00021
Yb3 -0.00018 -0.00167 -0.00030
Yb4 -0.00011 0.00029 0.00002
Pb1 -0.00021 -0.00039 0.00002
Pb2 0.00006 0.00066 0.00000
Pb3 0.00011 0.00056 -0.00008

N6 moved by 0.00000 0.01499 -0.00058; energy -112022.817315
N1 0.00089 -0.00149 0.00089
N2 -0.00039 -0.00079 0.00014
N3 -0.00002 -0.00287 0.00007
N4 0.00036 0.00277 0.00041
N5 0.00112 -0.00140 -0.00100
N6 -1.05871 -1.70032 0.05739
N7 1.05859 1.69890 -0.05733
N8 -0.00093 0.00254 0.00002
N9 0.00032 0.00088 0.00011
N10 -0.00008 0.00136 -0.00013
N11 0.00047 0.00049 -0.00011
N12 -0.00098 0.00259 0.00014
Se1 0.00003 -0.00046 -0.00005
Se2 0.00006 0.00037 0.00007
Se3 0.00000 0.00018 0.00008
Yb1 -0.00003 -0.00266 0.00000
Yb2 -0.00038 0.00047 -0.00021
Yb3 -0.00018 -0.00167 -0.00030
Yb4 -0.00011 0.00029 0.00002
Pb1 -0.00021 -0.00039 0.00004
Pb2 0.00006 0.00066 0.00001
Pb3 0.00011 0.00055 -0.00026

N6 moved by 0.00000 -0.01499 0.00058; energy -112022.818038
N1 0.00043 -0.00057 -0.00107
N2 -0.00038 -0.00080 0.00001
N3 -0.00002 -0.00287 0.00009
N4 0.00036 0.00277 0.00042
N5 0.00053 -0.00046 0.00091
N6 0.94413 1.56724 -0.05248
N7 -0.94419 -1.56496 0.05234
N8 -0.00036 -0.00018 0.00016
N9 0.00032 0.00089 0.00009
N10 -0.00008 0.00136 -0.00012
N11 0.00046 0.00049 -0.00020
N12 -0.00055 -0.00028 0.00021
Se1 0.00003 -0.00045 0.00003
Se2 0.00006 0.00037 0.00006
Se3 0.00000 0.00018 0.00008
Yb1 -0.00003 -0.00266 -0.00001
Yb2 -0.00038 0.00047 -0.00021
Yb3 -0.00018 -0.00167 -0.00031
Yb4 -0.00011 0.00029 0.00002
Pb1 -0.00021 -0.00039 0.00001
Pb2 0.00006 0.00066 0.00000
Pb3 0.00010 0.00056 -0.00006

N6 moved by -0.00004 -0.00080 0.01498; energy -112022.829796
N1 0.00074 0.00000 0.00150
N2 -0.00043 -0.00086 0.00002
N3 -0.00002 -0.00287 0.00008
N4 0.00036 0.00277 0.00042
N5 0.00081 -0.00182 0.00178
N6 0.09378 0.15390 -0.01147
N7 -0.09389 -0.15340 0.00771
N8 -0.00124 0.00111 0.00037
N9 0.00032 0.00089 0.00010
N10 -0.00008 0.00136 -0.00012
N11 0.00049 0.00054 -0.00020
N12 -0.00020 0.00101 0.00039
Se1 0.00003 -0.00045 -0.00002
Se2 0.00006 0.00037 0.00006
Se3 0.00000 0.00018 0.00008
Yb1 -0.00003 -0.00266 -0.00001
Yb2 -0.00038 0.00047 -0.00022
Yb3 -0.00018 -0.00167 -0.00030
Yb4 -0.00011 0.00029 0.00002
Pb1 -0.00021 -0.00039 0.00001
Pb2 0.00006 0.00066 0.00000
Pb3 0.00010 0.00056 -0.00021

N6 moved by 0.00004 0.00080 -0.01498; energy -112022.829812
N1 0.00060 -0.00212 -0.00172
N2 -0.00035 -0.00072 0.00013
N3 -0.00002 -0.00287 0.00007
N4 0.00036 0.00277 0.00041
N5 0.00085 -0.00009 -0.00182
N6 -0.08304 -0.13476 0.00688
N7 0.08305 0.13517 -0.00322
N8 -0.00010 0.00126 -0.00015
N9 0.00032 0.00088 0.00010
N10 -0.00008 0.00136 -0.00012
N11 0.00044 0.00044 -0.00011
N12 -0.00138 0.00132 -0.00007
Se1 0.00003 -0.00045 0.00000
Se2 0.00006 0.00037 0.00007
Se3 0.00000 0.00018 0.00008
Yb1 -0.00003 -0.00266 -0.00001
Yb2 -0.00038 0.00047 -0.00020
Yb3 -0.00018 -0.00167 -0.00030
Yb4 -0.00011 0.00029 0.00003
Pb1 -0.00021 -0.00039 0.00003
Pb2 0.00006 0.00066 0.00000
Pb3 0.00011 0.00055 -0.00011

N7 moved by 0.01500 0.00000 0.00003; energy -112022.825338
N1 0.00039 -0.00063 -0.00066
N2 -0.00038 -0.00079 0.00005
N3 -0.00002 -0.00287 0.00009
N4 0.00036 0.00277 0.00042
N5 0.00054 -0.00059 0.00052
N6 0.61220 0.97091 -0.03226
N7 -0.61444 -0.97053 0.03227
N8 0.00071 0.00088 0.00013
N9 0.00032 0.00088 0.00009
N10 -0.00008 0.00136 -0.00012
N11 0.00046 0.00048 -0.00020
N12 0.00059 0.00076 0.00008
Se1 0.00003 -0.00045 0.00002
Se2 0.00006 0.00037 0.00006
Se3 0.00000 0.00018 0.00008
Yb1 -0.00003 -0.00266 -0.00001
Yb2 -0.00038 0.00047 -0.00021
Yb3 -0.00018 -0.00167 -0.00030
Yb4 -0.00011 0.00029 0.00002
Pb1 -0.00021 -0.00039 0.00002
Pb2 0.00006 0.00066 0.00000
Pb3 0.00011 0.00056 -0.00009

N7 moved by -0.01500 0.00000 -0.00003; energy -112022.825278
N1 0.00096 -0.00143 0.00049
N2 -0.00040 -0.00080 0.00010
N3 -0.00002 -0.00287 0.00007
N4 0.00036 0.00277 0.00041
N5 0.00113 -0.00125 -0.00063
N6 -0.61578 -1.02781 0.03493
N7 0.61787 1.02824 -0.03501
N8 -0.00203 0.00149 0.00011
N9 0.00032 0.00089 0.00011
N10 -0.00008 0.00136 -0.00012
N11 0.00047 0.00050 -0.00012
N12 -0.00216 0.00157 0.00023
Se1 0.00003 -0.00046 -0.00004
Se2 0.00006 0.00037 0.00007
Se3 0.00000 0.00018 0.00008
Yb1 -0.00003 -0.00266 -0.00001
Yb2 -0.00038 0.00047 -0.00020
Yb3 -0.00018 -0.00167 -0.00030
Yb4 -0.00011 0.00029 0.00002
Pb1 -0.00021 -0.00039 0.00003
Pb2 0.00006 0.00066 0.00000
Pb3 0.00011 0.00056 -0.00023

N7 moved by 0.00000 0.01499 -0.00058; energy -112022.818045
N1 0.00044 0.00040 -0.00014
N2 -0.00039 -0.00079 0.00003
N3 -0.00002 -0.00287 0.00009
N4 0.00036 0.00277 0.00042
N5 0.00053 0.00043 -0.00007
N6 0.94412 1.56537 -0.05239
N7 -0.94421 -1.56681 0.05241
N8 -0.00035 0.00080 0.00106
N9 0.00032 0.00088 0.00009
N10 -0.00008 0.00136 -0.00012
N11 0.00046 0.00049 -0.00022
N12 -0.00053 0.00062 -0.00078
Se1 0.00003 -0.00045 0.00003
Se2 0.00006 0.00037 0.00006
Se3 0.00000 0.00018 0.00008
Yb1 -0.00003 -0.00266 -0.00001
Yb2 -0.00038 0.00047 -0.00021
Yb3 -0.00018 -0.00167 -0.00031
Yb4 -0.00011 0.00029 0.00002
Pb1 -0.00021 -0.00039 0.00001
Pb2 0.00006 0.00066 0.00000
Pb3 0.00011 0.00055 -0.00006

N7 moved by 0.00000 -0.01499 0.00058; energy -112022.817308
N1 0.00088 -0.00247 -0.00001
N2 -0.00039 -0.00079 0.00012
N3 -0.00002 -0.00287 0.00007
N4 0.00036 0.00277 0.00041
N5 0.00111 -0.00228 -0.00005
N6 -1.05868 -1.69848 0.05730
N7 1.05863 1.70076 -0.05740
N8 -0.00093 0.00157 -0.00084
N9 0.00032 0.00089 0.00011
N10 -0.00008 0.00136 -0.00013
N11 0.00047 0.00049 -0.00009
N12 -0.00101 0.00170 0.00111
Se1 0.00003 -0.00045 -0.00005
Se2 0.00006 0.00037 0.00007
Se3 0.00000 0.00018 0.00008
Yb1 -0.00003 -0.00266 0.00000
Yb2 -0.00038 0.00047 -0.00021
Yb3 -0.00018 -0.00167 -0.00030
Yb4 -0.00011 0.00029 0.00002
Pb1 -0.00021 -0.00039 0.00004
Pb2 0.00006 0.00066 0.00001
Pb3 0.00011 0.00056 -0.00026

N7 moved by -0.00004 -0.00080 0.01498; energy -112022.829811
N1 0.00012 -0.00112 0.00013
N2 -0.00041 -0.00084 0.00004
N3 -0.00002 -0.00287 0.00008
N4 0.00036 0.00277 0.00042
N5 0.00142 -0.00108 0.00021
N6 -0.08313 -0.13475 0.00318
N7 0.08308 0.13515 -0.00688
N8 -0.00065 0.00225 0.00168
N9 0.00032 0.00088 0.00010
N10 -0.00008 0.00136 -0.00012
N11 0.00050 0.00056 -0.00021
N12 -0.00088 0.00034 0.00199
Se1 0.00003 -0.00045 -0.00003
Se2 0.00006 0.00037 0.00006
Se3 0.00000 0.00018 0.00008
Yb1 -0.00003 -0.00266 -0.00001
Yb2 -0.00038 0.00047 -0.00022
Yb3 -0.00018 -0.00167 -0.00030
Yb4 -0.00011 0.00029 0.00002
Pb1 -0.00021 -0.00039 0.00002
Pb2 0.00006 0.00066 0.00000
Pb3 0.00011 0.00055 -0.00022

N7 moved by 0.00004 0.00080 -0.01498; energy -112022.829797
N1 0.00124 -0.00096 -0.00032
N2 -0.00037 -0.00074 0.00011
N3 -0.00002 -0.00287 0.00007
N4 0.00036 0.00277 0.00042
N5 0.00026 -0.00079 -0.00030
N6 0.09381 0.15380 -0.00775
N7 -0.09398 -0.15347 0.01142
N8 -0.00065 0.00017 -0.00143
N9 0.00032 0.00089 0.00010
N10 -0.00008 0.00136 -0.00012
N11 0.00043 0.00043 -0.00011
N12 -0.00067 0.00204 -0.00171
Se1 0.00003 -0.00045 0.00001
Se2 0.00006 0.00037 0.00007
Se3 0.00000 0.00018 0.00008
Yb1 -0.00003 -0.00266 -0.00001
Yb2 -0.00038 0.00047 -0.00020
Yb3 -0.00018 -0.00167 -0.00030
Yb4 -0.00011 0.00029 0.00002
Pb1 -0.00021 -0.00039 0.00003
Pb2 0.00006 0.00066 0.00000
Pb3 0.00010 0.00057 -0.00009

N8 moved by 0.01500 0.00000 0.00003; energy -112022.825360
N1 0.00069 -0.00105 -0.00005
N2 -0.00066 -0.00126 0.00062
N3 -0.00002 -0.00287 0.00007
N4 0.00036 0.00277 0.00040
N5 0.60705 -0.97048 0.03031
N6 -0.00249 -0.00321 -0.00015
N7 0.00348 0.00360 -0.00048
N8 -0.60905 0.97078 -0.03038
N9 0.00032 0.00088 0.00009
N10 -0.00008 0.00136 -0.00012
N11 0.00182 0.00094 0.00000
N12 -0.00079 0.00119 0.00021
Se1 0.00003 -0.00045 -0.00001
Se2 0.00006 0.00037 0.00003
Se3 0.00000 0.00018 0.00007
Yb1 -0.00003 -0.00265 0.00000
Yb2 -0.00038 0.00047 -0.00020
Yb3 -0.00018 -0.00167 -0.00030
Yb4 -0.00011 0.00029 0.00003
Pb1 -0.00021 -0.00039 -0.00004
Pb2 0.00006 0.00066 0.00001
Pb3 0.00011 0.00056 -0.00015

N8 moved by -0.01500 0.00000 -0.00003; energy -112022.825387
N1 0.00066 -0.00105 -0.00011
N2 -0.00011 -0.00036 -0.00046
N3 -0.00002 -0.00287 0.00009
N4 0.00036 0.00277 0.00043
N5 -0.60392 1.01878 -0.03193
N6 -0.00191 -0.00259 0.00102
N7 0.00075 0.00302 -0.00053
N8 0.60626 -1.01854 0.03207
N9 0.00032 0.00089 0.00011
N10 -0.00008 0.00136 -0.00013
N11 -0.00089 0.00006 -0.00028
N12 -0.00077 0.00117 0.00014
Se1 0.00003 -0.00045 -0.00001
Se2 0.00006 0.00037 0.00010
Se3 0.00000 0.00018 0.00008
Yb1 -0.00003 -0.00266 -0.00002
Yb2 -0.00038 0.00047 -0.00021
Yb3 -0.00018 -0.00167 -0.00031
Yb4 -0.00011 0.00029 0.00001
Pb1 -0.00021 -0.00039 0.00009
Pb2 0.00006 0.00066 -0.00001
Pb3 0.00011 0.00056 -0.00017

N8 moved by 0.00000 0.01499 -0.00058; energy -112022.817313
N1 0.00067 -0.00105 -0.00012
N2 -0.00024 0.00064 0.00002
N3 -0.00002 -0.00287 0.00009
N4 0.00036 0.00277 0.00043
N5 -1.05116 1.70336 -0.05315
N6 -0.00191 -0.00154 0.00044
N7 0.00183 0.00293 0.00047
N8 1.05135 -1.70496 0.05322
N9 0.00032 0.00089 0.00012
N10 -0.00008 0.00136 -0.00012
N11 0.00029 -0.00007 -0.00107
N12 -0.00078 0.00117 0.00011
Se1 0.00003 -0.00045 -0.00001
Se2 0.00006 0.00036 0.00011
Se3 0.00000 0.00018 0.00009
Yb1 -0.00003 -0.00266 -0.00002
Yb2 -0.00038 0.00047 -0.00022
Yb3 -0.00018 -0.00167 -0.00031
Yb4 -0.00011 0.00029 0.00001
Pb1 -0.00021 -0.00039 0.00010
Pb2 0.00006 0.00066 -0.00001
Pb3 0.00011 0.00056 -0.00018

N8 moved by 0.00000 -0.01499 0.00058; energy -112022.817921
N1 0.00068 -0.00105 -0.00003
N2 -0.00057 -0.00226 0.00013
N3 -0.00002 -0.00287 0.00006
N4 0.00036 0.00277 0.00040
N5 0.94279 -1.57654 0.04939
N6 -0.00252 -0.00426 0.00045
N7 0.00244 0.00369 -0.00145
N8 -0.94264 1.57862 -0.04938
N9 0.00032 0.00088 0.00009
N10 -0.00008 0.00136 -0.00012
N11 0.00067 0.00109 0.00078
N12 -0.00079 0.00118 0.00024
Se1 0.00003 -0.00045 -0.00001
Se2 0.00006 0.00037 0.00002
Se3 0.00000 0.00018 0.00007
Yb1 -0.00003 -0.00265 0.00000
Yb2 -0.00038 0.00047 -0.00019
Yb3 -0.00018 -0.00167 -0.00029
Yb4 -0.00011 0.00029 0.00003
Pb1 -0.00021 -0.00039 -0.00006
Pb2 0.00006 0.00066 0.00001
Pb3 0.00011 0.00056 -0.00014

N8 moved by -0.00004 -0.00080 0.01498; energy -112022.829799
N1 0.00070 -0.00110 -0.00011
N2 0.00018 -0.00089 0.00028
N3 -0.00002 -0.00287 0.00008
N4 0.00036 0.00277 0.00042
N5 0.09103 -0.14954 0.00746
N6 -0.00278 -0.00303 0.00069
N7 0.00214 0.00431 0.00104
N8 -0.09101 0.14987 -0.01112
N9 0.00032 0.00089 0.00010
N10 -0.00008 0.00136 -0.00012
N11 0.00062 -0.00037 0.00176
N12 -0.00082 0.00124 0.00012
Se1 0.00003 -0.00045 -0.00001
Se2 0.00006 0.00037 0.00004
Se3 0.00000 0.00018 0.00008
Yb1 -0.00003 -0.00266 -0.00002
Yb2 -0.00038 0.00047 -0.00021
Yb3 -0.00018 -0.00167 -0.00030
Yb4 -0.00011 0.00029 0.00002
Pb1 -0.00021 -0.00040 -0.00003
Pb2 0.00006 0.00066 0.00000
Pb3 0.00011 0.00056 -0.00017

N8 moved by 0.00004 0.00080 -0.01498; energy -112022.829830
N1 0.00065 -0.00100 -0.00004
N2 -0.00094 -0.00072 -0.00010
N3 -0.00002 -0.00287 0.00008
N4 0.00036 0.00277 0.00041
N5 -0.07430 0.12261 -0.00244
N6 -0.00161 -0.00276 0.00017
N7 0.00211 0.00226 -0.00206
N8 0.07457 -0.12235 0.00615
N9 0.00032 0.00088 0.00010
N10 -0.00008 0.00136 -0.00012
N11 0.00033 0.00133 -0.00200
N12 -0.00074 0.00111 0.00023
Se1 0.00003 -0.00045 -0.00001
Se2 0.00006 0.00037 0.00009
Se3 0.00000 0.00018 0.00008
Yb1 -0.00003 -0.00265 0.00000
Yb2 -0.00038 0.00047 -0.00021
Yb3 -0.00018 -0.00167 -0.00030
Yb4 -0.00011 0.00029 0.00002
Pb1 -0.00020 -0.00038 0.00008
Pb2 0.00006 0.00066 0.00000
Pb3 0.00011 0.00056 -0.00015

N9 moved by 0.01500 0.00000 0.00003; energy -112022.829010
N1 0.00074 -0.00106 -0.00008
N2 -0.00039 -0.00079 0.00008
N3 0.01587 -0.00289 0.00021
N4 -0.00003 0.00277 0.00042
N5 0.00084 -0.00094 -0.00006
N6 -0.00220 -0.00289 0.00044
N7 0.00212 0.00330 -0.00048
N8 -0.00066 0.00119 0.00010
N9 -0.12328 0.00095 0.00257
N10 -0.00064 0.00138 -0.00017
N11 0.00047 0.00049 -0.00016
N12 -0.00074 0.00118 0.00018
Se1 0.01073 -0.00040 0.00005
Se2 0.00004 0.00037 0.00003
Se3 0.01056 0.00018 0.00006
Yb1 0.00008 -0.00271 0.00000
Yb2 0.02453 0.00050 -0.00051
Yb3 0.00086 -0.00161 -0.00024
Yb4 0.05370 0.00017 -0.00232
Pb1 -0.00018 -0.00039 0.00004
Pb2 -0.00002 0.00067 0.00001
Pb3 0.00761 0.00053 -0.00018

N9 moved by -0.01500 0.00000 -0.00003; energy -112022.829000
N1 0.00062 -0.00105 -0.00008
N2 -0.00039 -0.00080 0.00007
N3 -0.01594 -0.00288 0.00015
N4 0.00074 0.00277 0.00042
N5 0.00083 -0.00094 -0.00006
N6 -0.00220 -0.00289 0.00044
N7 0.00212 0.00330 -0.00048
N8 -0.00066 0.00119 0.00010
N9 0.12395 0.00101 0.00312
N10 0.00044 0.00137 -0.00018
N11 0.00047 0.00049 -0.00016
N12 -0.00084 0.00117 0.00017
Se1 -0.01066 -0.00051 0.00001
Se2 0.00007 0.00037 0.00003
Se3 -0.01057 0.00018 0.00002
Yb1 -0.00012 -0.00271 0.00001
Yb2 -0.02527 0.00048 -0.00062
Yb3 -0.00120 -0.00161 -0.00024
Yb4 -0.05392 0.00018 -0.00259
Pb1 -0.00022 -0.00039 0.00004
Pb2 0.00014 0.00066 0.00001
Pb3 -0.00740 0.00058 -0.00021

N9 moved by 0.00000 0.01499 -0.00058; energy -112022.829108
N1 0.00067 -0.00100 0.00000
N2 -0.00039 -0.00079 0.00008
N3 -0.00005 0.02387 -0.00070
N4 0.00036 0.00277 0.00046
N5 0.00084 -0.00094 -0.00006
N6 -0.00220 -0.00289 0.00044
N7 0.00212 0.00330 -0.00048
N8 -0.00066 0.00119 0.00010
N9 0.00031 -0.11052 0.00474
N10 -0.00008 0.00135 -0.00012
N11 0.00047 0.00049 -0.00016
N12 -0.00080 0.00122 0.00008
Se1 0.00009 0.02140 -0.00011
Se2 0.00006 0.00037 0.00007
Se3 0.00000 0.00097 -0.00025
Yb1 -0.00003 -0.00265 -0.00003
Yb2 -0.00036 0.02480 -0.00025
Yb3 -0.00018 -0.00163 -0.00029
Yb4 -0.00012 0.02824 -0.00237
Pb1 -0.00021 -0.00039 0.00002
Pb2 0.00006 0.00066 -0.00008
Pb3 0.00010 0.01018 -0.00110

N9 moved by 0.00000 -0.01499 0.00058; energy -112022.829080
N1 0.00069 -0.00110 -0.00016
N2 -0.00039 -0.00080 0.00008
N3 0.00001 -0.02962 0.00009
N4 0.00036 0.00277 0.00033
N5 0.00084 -0.00094 -0.00006
N6 -0.00220 -0.00288 0.00044
N7 0.00212 0.00330 -0.00048
N8 -0.00066 0.00119 0.00010
N9 0.00033 0.11273 -0.00453
N10 -0.00008 0.00138 -0.00013
N11 0.00047 0.00049 -0.00016
N12 -0.00078 0.00113 0.00026
Se1 -0.00003 -0.02227 0.00041
Se2 0.00006 0.00037 0.00005
Se3 -0.00001 -0.00060 0.00061
Yb1 -0.00003 -0.00266 0.00004
Yb2 -0.00040 -0.02431 -0.00033
Yb3 -0.00018 -0.00171 -0.00032
Yb4 -0.00009 -0.02768 0.00288
Pb1 -0.00021 -0.00039 0.00004
Pb2 0.00006 0.00066 0.00025
Pb3 0.00011 -0.00906 0.00057

N9 moved by -0.00004 -0.00080 0.01498; energy -112022.828508
N1 0.00006 -0.00100 -0.00007
N2 -0.00003 -0.00043 0.00014
N3 0.00002 -0.00562 -0.02428
N4 0.00035 0.00292 0.00270
N5 0.00084 -0.00095 -0.00005
N6 -0.00219 -0.00288 0.00044
N7 0.00211 0.00329 -0.00048
N8 -0.00067 0.00121 0.00010
N9 0.00075 0.00410 -0.19058
N10 -0.00009 0.00147 0.00320
N11 0.00011 0.00013 -0.00007
N12 -0.00016 0.00110 0.00019
Se1 0.00004 -0.00144 -0.01055
Se2 0.00005 0.00041 0.00157
Se3 -0.00004 0.00060 0.01358
Yb1 -0.00002 -0.00275 -0.00179
Yb2 -0.00053 -0.00023 0.06453
Yb3 -0.00018 -0.00181 -0.00404
Yb4 -0.00029 0.00043 0.08545
Pb1 -0.00020 -0.00048 -0.00284
Pb2 0.00006 0.00075 0.00085
Pb3 -0.00002 0.00116 0.06198

N9 moved by 0.00004 0.00080 -0.01498; energy -112022.828524
N1 0.00127 -0.00108 -0.00008
N2 -0.00075 -0.00115 0.00002
N3 -0.00007 -0.00006 0.02458
N4 0.00036 0.00262 -0.00183
N5 0.00083 -0.00092 -0.00006
N6 -0.00221 -0.00290 0.00044
N7 0.00213 0.00331 -0.00048
N8 -0.00065 0.00118 0.00009
N9 -0.00011 -0.00258 0.18718
N10 -0.00007 0.00125 -0.00342
N11 0.00082 0.00085 -0.00025
N12 -0.00138 0.00123 0.00017
Se1 0.00002 0.00047 0.01023
Se2 0.00007 0.00033 -0.00142
Se3 0.00003 -0.00025 -0.01351
Yb1 -0.00003 -0.00256 0.00174
Yb2 -0.00023 0.00122 -0.06462
Yb3 -0.00019 -0.00153 0.00340
Yb4 0.00008 0.00008 -0.08686
Pb1 -0.00021 -0.00031 0.00285
Pb2 0.00006 0.00057 -0.00093
Pb3 0.00022 0.00022 -0.05726

N10 moved by 0.01500 0.00000 0.00003; energy -112022.828845
N1 0.00067 -0.00105 -0.00008
N2 -0.00035 -0.00080 0.00008
N3 -0.00060 -0.00288 0.00007
N4 0.02413 0.00270 0.00034
N5 0.00083 -0.00094 -0.00006
N6 -0.00220 -0.00289 0.00044
N7 0.00212 0.00330 -0.00048
N8 -0.00066 0.00119 0.00010
N9 -0.00021 0.00089 0.00014
N10 -0.14490 0.00124 -0.00339
N11 0.00051 0.00050 -0.00016
N12 -0.00078 0.00117 0.00018
Se1 -0.00001 -0.00046 -0.00002
Se2 0.00900 0.00033 0.00000
Se3 -0.00452 0.00020 0.00019
Yb1 0.02348 -0.00269 0.00039
Yb2 -0.00025 0.00050 -0.00024
Yb3 0.08603 -0.00143 0.00258
Yb4 0.00083 0.00026 0.00002
Pb1 0.00718 -0.00036 0.00003
Pb2 -0.00045 0.00065 0.00006
Pb3 0.00012 0.00056 -0.00019

N10 moved by -0.01500 0.00000 -0.00003; energy -112022.828848
N1 0.00067 -0.00105 -0.00008
N2 -0.00042 -0.00078 0.00007
N3 0.00054 -0.00288 0.00007
N4 -0.02341 0.00266 0.00025
N5 0.00083 -0.00094 -0.00006
N6 -0.00220 -0.00289 0.00044
N7 0.00212 0.00330 -0.00048
N8 -0.00066 0.00119 0.00010
N9 0.00087 0.00089 0.00014
N10 0.14467 0.00126 -0.00281
N11 0.00041 0.00048 -0.00015
N12 -0.00078 0.00117 0.00017
Se1 0.00008 -0.00046 -0.00002
Se2 -0.00891 0.00042 -0.00003
Se3 0.00451 0.00020 0.00020
Yb1 -0.02351 -0.00271 0.00029
Yb2 -0.00049 0.00050 -0.00025
Yb3 -0.08635 -0.00144 0.00226
Yb4 -0.00107 0.00025 0.00001
Pb1 -0.00758 -0.00041 0.00000
Pb2 0.00056 0.00065 0.00005
Pb3 0.00008 0.00056 -0.00019

N10 moved by 0.00000 0.01499 -0.00058; energy -112022.829043
N1 0.00068 -0.00105 -0.00008
N2 -0.00035 -0.00074 0.00014
N3 -0.00002 -0.00272 0.00005
N4 0.00039 0.03607 -0.00134
N5 0.00084 -0.00094 -0.00006
N6 -0.00220 -0.00289 0.00044
N7 0.00212 0.00330 -0.00048
N8 -0.00066 0.00119 0.00009
N9 0.00032 0.00087 0.00009
N10 -0.00005 -0.11976 0.00470
N11 0.00045 0.00050 -0.00021
N12 -0.00078 0.00118 0.00017
Se1 0.00003 -0.00044 -0.00002
Se2 0.00001 0.01562 -0.00208
Se3 0.00000 0.00091 -0.00006
Yb1 -0.00006 0.02854 -0.00211
Yb2 -0.00038 0.00042 -0.00022
Yb3 -0.00018 0.02779 0.00011
Yb4 -0.00011 0.00038 0.00005
Pb1 -0.00020 0.01040 0.00094
Pb2 0.00006 0.00081 0.00000
Pb3 0.00011 0.00055 -0.00016

N10 moved by 0.00000 -0.01499 0.00058; energy -112022.829000
N1 0.00067 -0.00105 -0.00008
N2 -0.00041 -0.00085 0.00001
N3 -0.00002 -0.00303 0.00017
N4 0.00033 -0.03048 0.00289
N5 0.00084 -0.00094 -0.00006
N6 -0.00220 -0.00289 0.00044
N7 0.00212 0.00330 -0.00048
N8 -0.00066 0.00120 0.00010
N9 0.00032 0.00090 0.00011
N10 -0.00012 0.12288 -0.00449
N11 0.00047 0.00048 -0.00010
N12 -0.00078 0.00117 0.00018
Se1 0.00003 -0.00046 0.00000
Se2 0.00011 -0.01489 0.00190
Se3 0.00000 -0.00056 0.00009
Yb1 0.00001 -0.03428 0.00181
Yb2 -0.00038 0.00054 -0.00022
Yb3 -0.00018 -0.03113 -0.00130
Yb4 -0.00011 0.00018 0.00002
Pb1 -0.00021 -0.01116 -0.00072
Pb2 0.00006 0.00050 -0.00011
Pb3 0.00011 0.00056 -0.00018

N10 moved by -0.00004 -0.00080 0.01498; energy -112022.828672
N1 0.00033 -0.00069 -0.00004
N2 0.00006 -0.00073 -0.00003
N3 -0.00003 -0.00279 0.00180
N4 0.00039 -0.00159 -0.02258
N5 0.00083 -0.00094 -0.00006
N6 -0.00220 -0.00289 0.00044
N7 0.00212 0.00331 -0.00048
N8 -0.00065 0.00119 0.00010
N9 0.00031 0.00102 0.00340
N10 0.00034 0.00594 -0.16725
N11 0.00002 0.00044 -0.00020
N12 -0.00043 0.00082 0.00025
Se1 0.00003 -0.00039 0.00145
Se2 0.00008 -0.00449 -0.00824
Se3 -0.00001 0.00029 0.00295
Yb1 -0.00016 -0.00176 0.06369
Yb2 -0.00037 0.00040 -0.00242
Yb3 -0.00043 -0.00053 0.09105
Yb4 -0.00010 0.00017 -0.00293
Pb1 -0.00030 0.00220 0.04342
Pb2 0.00006 0.00056 -0.00165
Pb3 0.00011 0.00045 -0.00268

N10 moved by 0.00004 0.00080 -0.01498; energy -112022.828665
N1 0.00103 -0.00141 -0.00012
N2 -0.00086 -0.00088 0.00018
N3 -0.00002 -0.00296 -0.00170
N4 0.00032 0.00705 0.02314
N5 0.00084 -0.00094 -0.00006
N6 -0.00220 -0.00288 0.00044
N7 0.00212 0.00330 -0.00048
N8 -0.00066 0.00119 0.00009
N9 0.00033 0.00076 -0.00323
N10 -0.00050 -0.00330 0.16972
N11 0.00094 0.00056 -0.00013
N12 -0.00113 0.00153 0.00010
Se1 0.00004 -0.00052 -0.00151
Se2 0.00004 0.00532 0.00857
Se3 0.00000 0.00008 -0.00285
Yb1 0.00011 -0.00350 -0.06383
Yb2 -0.00038 0.00057 0.00202
Yb3 0.00005 -0.00260 -0.09004
Yb4 -0.00012 0.00039 0.00302
Pb1 -0.00011 -0.00316 -0.04746
Pb2 0.00006 0.00075 0.00171
Pb3 0.00010 0.00066 0.00239

N11 moved by 0.01500 0.00000 0.00003; energy -112022.826426
N1 0.00071 -0.00109 -0.00008
N2 0.46762 0.88456 -0.03333
N3 -0.00002 -0.00289 -0.00029
N4 0.00044 0.00278 0.00033
N5 0.00057 -0.00078 -0.00063
N6 -0.00219 -0.00288 0.00047
N7 0.00211 0.00330 -0.00044
N8 0.00070 0.00100 0.00021
N9 0.00032 0.00087 -0.00027
N10 -0.00003 0.00133 -0.00058
N11 -0.46937 -0.88470 0.03450
N12 -0.00082 0.00121 0.00017
Se1 0.00003 -0.00046 -0.00018
Se2 0.00090 0.00024 0.00061
Se3 0.00000 0.00017 -0.00013
Yb1 -0.00018 -0.00268 -0.00020
Yb2 -0.00038 0.00048 0.00006
Yb3 -0.00019 -0.00165 -0.00015
Yb4 -0.00011 0.00030 0.00032
Pb1 -0.00031 -0.00036 -0.00084
Pb2 0.00006 0.00067 0.00032
Pb3 0.00011 0.00057 0.00013

N11 moved by -0.01500 0.00000 -0.00003; energy -112022.826464
N1 0.00064 -0.00101 -0.00008
N2 -0.45806 -0.92023 0.03485
N3 -0.00002 -0.00286 0.00043
N4 0.00028 0.00276 0.00048
N5 0.00109 -0.00106 0.00051
N6 -0.00221 -0.00289 0.00042
N7 0.00213 0.00330 -0.00052
N8 -0.00201 0.00137 -0.00007
N9 0.00032 0.00090 0.00045
N10 -0.00013 0.00139 0.00034
N11 0.45992 0.91975 -0.03603
N12 -0.00075 0.00114 0.00018
Se1 0.00003 -0.00045 0.00015
Se2 -0.00077 0.00050 -0.00049
Se3 0.00000 0.00019 0.00028
Yb1 0.00012 -0.00262 0.00020
Yb2 -0.00038 0.00046 -0.00046
Yb3 -0.00017 -0.00168 -0.00045
Yb4 -0.00011 0.00027 -0.00026
Pb1 -0.00010 -0.00043 0.00079
Pb2 0.00006 0.00065 -0.00030
Pb3 0.00011 0.00055 -0.00044

N11 moved by 0.00000 0.01499 -0.00058; energy -112022.817050
N1 0.00071 -0.00108 -0.00008
N2 0.85145 1.69092 -0.06360
N3 -0.00002 -0.00289 -0.00031
N4 0.00037 0.00278 0.00036
N5 0.00036 0.00053 -0.00013
N6 -0.00219 -0.00288 0.00049
N7 0.00211 0.00330 -0.00041
N8 -0.00021 0.00060 -0.00087
N9 0.00032 0.00087 -0.00028
N10 -0.00007 0.00137 -0.00018
N11 -0.85136 -1.69233 0.06626
N12 -0.00082 0.00121 0.00017
Se1 0.00003 -0.00046 -0.00019
Se2 0.00014 0.00022 0.00019
Se3 0.00000 0.00017 -0.00014
Yb1 -0.00006 -0.00269 -0.00027
Yb2 -0.00038 0.00048 0.00007
Yb3 -0.00018 -0.00167 -0.00013
Yb4 -0.00011 0.00030 0.00033
Pb1 -0.00025 0.00001 -0.00179
Pb2 0.00006 0.00067 0.00033
Pb3 0.00011 0.00057 0.00015

N11 moved by 0.00000 -0.01499 0.00058; energy -112022.816276
N1 0.00064 -0.00102 -0.00008
N2 -0.95795 -1.84433 0.06965
N3 -0.00002 -0.00286 0.00043
N4 0.00035 0.00277 0.00045
N5 0.00128 -0.00237 0.00003
N6 -0.00220 -0.00289 0.00039
N7 0.00213 0.00330 -0.00055
N8 -0.00108 0.00176 0.00104
N9 0.00032 0.00090 0.00044
N10 -0.00009 0.00135 -0.00006
N11 0.95801 1.84517 -0.07234
N12 -0.00075 0.00115 0.00018
Se1 0.00003 -0.00045 0.00015
Se2 0.00000 0.00049 -0.00005
Se3 0.00000 0.00019 0.00028
Yb1 0.00000 -0.00262 0.00024
Yb2 -0.00038 0.00046 -0.00045
Yb3 -0.00019 -0.00166 -0.00045
Yb4 -0.00011 0.00027 -0.00025
Pb1 -0.00017 -0.00082 0.00167
Pb2 0.00006 0.00065 -0.00030
Pb3 0.00011 0.00055 -0.00044

N11 moved by -0.00004 -0.00080 0.01498; energy -112022.829794
N1 0.00067 -0.00104 -0.00008
N2 -0.07819 -0.15256 0.00367
N3 -0.00002 -0.00287 0.00020
N4 0.00038 0.00280 0.00062
N5 0.00033 -0.00105 0.00013
N6 -0.00217 -0.00284 0.00040
N7 0.00208 0.00323 -0.00054
N8 -0.00054 0.00039 0.00194
N9 0.00032 0.00089 0.00021
N10 -0.00008 0.00130 -0.00016
N11 0.07860 0.15330 -0.00867
N12 -0.00077 0.00117 0.00017
Se1 0.00003 -0.00045 0.00004
Se2 -0.00001 0.00055 0.00173
Se3 0.00000 0.00019 0.00014
Yb1 -0.00003 -0.00265 0.00005
Yb2 -0.00038 0.00047 -0.00029
Yb3 -0.00020 -0.00166 -0.00038
Yb4 -0.00011 0.00028 -0.00007
Pb1 -0.00008 -0.00065 0.00122
Pb2 0.00006 0.00065 -0.00011
Pb3 0.00011 0.00055 -0.00025

N11 moved by 0.00004 0.00080 -0.01498; energy -112022.829762
N1 0.00069 -0.00106 -0.00008
N2 0.09030 0.17631 -0.00952
N3 -0.00002 -0.00288 -0.00005
N4 0.00034 0.00275 0.00021
N5 0.00136 -0.00080 -0.00028
N6 -0.00223 -0.00293 0.00049
N7 0.00216 0.00337 -0.00042
N8 -0.00077 0.00203 -0.00183
N9 0.00032 0.00088 -0.00001
N10 -0.00008 0.00142 -0.00009
N11 -0.09059 -0.17771 0.01434
N12 -0.00079 0.00118 0.00018
Se1 0.00003 -0.00046 -0.00006
Se2 0.00013 0.00019 -0.00155
Se3 0.00000 0.00018 0.00002
Yb1 -0.00002 -0.00266 -0.00006
Yb2 -0.00038 0.00048 -0.00013
Yb3 -0.00017 -0.00167 -0.00023
Yb4 -0.00011 0.00029 0.00011
Pb1 -0.00034 -0.00013 -0.00112
Pb2 0.00006 0.00066 0.00011
Pb3 0.00011 0.00056 -0.00007

N12 moved by 0.01500 0.00000 0.00003; energy -112022.826034
N1 0.51821 -0.91684 0.03381
N2 -0.00035 -0.00076 0.00008
N3 0.00004 -0.00286 0.00019
N4 0.00036 0.00278 0.00077
N5 0.00085 -0.00095 -0.00008
N6 -0.00249 -0.00310 0.00102
N7 0.00349 0.00354 -0.00055
N8 -0.00067 0.00120 0.00006
N9 0.00036 0.00090 0.00071
N10 -0.00008 0.00137 0.00024
N11 0.00043 0.00046 -0.00015
N12 -0.51999 0.91679 -0.03548
Se1 0.00074 -0.00041 -0.00055
Se2 0.00006 0.00037 0.00025
Se3 0.00000 0.00019 0.00037
Yb1 -0.00003 -0.00267 -0.00026
Yb2 -0.00049 0.00048 -0.00003
Yb3 -0.00018 -0.00168 -0.00061
Yb4 -0.00012 0.00027 -0.00020
Pb1 -0.00021 -0.00040 -0.00030
Pb2 0.00006 0.00065 -0.00034
Pb3 0.00001 0.00064 0.00103

N12 moved by -0.01500 0.00000 -0.00003; energy -112022.826093
N1 -0.50966 0.95500 -0.03545
N2 -0.00043 -0.00083 0.00007
N3 -0.00009 -0.00289 -0.00002
N4 0.00036 0.00276 0.00008
N5 0.00082 -0.00094 -0.00003
N6 -0.00192 -0.00271 -0.00013
N7 0.00074 0.00308 -0.00037
N8 -0.00065 0.00119 0.00013
N9 0.00027 0.00087 -0.00052
N10 -0.00008 0.00135 -0.00046
N11 0.00050 0.00052 -0.00017
N12 0.51125 -0.95468 0.03713
Se1 -0.00066 -0.00050 0.00056
Se2 0.00006 0.00036 -0.00011
Se3 -0.00001 0.00017 -0.00020
Yb1 -0.00003 -0.00264 0.00023
Yb2 -0.00026 0.00047 -0.00040
Yb3 -0.00018 -0.00166 -0.00001
Yb4 -0.00009 0.00030 0.00023
Pb1 -0.00021 -0.00038 0.00033
Pb2 0.00006 0.00066 0.00032
Pb3 0.00020 0.00048 -0.00123

N12 moved by 0.00000 0.01499 -0.00058; energy -112022.816727
N1 -0.99178 1.78366 -0.06629
N2 -0.00042 -0.00082 0.00007
N3 -0.00002 -0.00288 -0.00005
N4 0.00036 0.00276 0.00009
N5 0.00083 -0.00094 -0.00001
N6 -0.00180 -0.00147 0.00035
N7 0.00173 0.00277 -0.00142
N8 -0.00065 0.00120 0.00016
N9 0.00033 0.00093 0.00004
N10 -0.00008 0.00135 -0.00046
N11 0.00050 0.00052 -0.00016
N12 0.99151 -1.78496 0.06931
Se1 0.00010 -0.00037 0.00005
Se2 0.00006 0.00036 -0.00010
Se3 0.00000 0.00017 -0.00022
Yb1 -0.00003 -0.00264 0.00023
Yb2 -0.00038 0.00048 -0.00038
Yb3 -0.00018 -0.00166 -0.00001
Yb4 -0.00012 0.00027 0.00024
Pb1 -0.00021 -0.00038 0.00033
Pb2 0.00006 0.00067 0.00032
Pb3 0.00018 0.00099 -0.00211

N12 moved by 0.00000 -0.01499 0.00058; energy -112022.817407
N1 0.88544 -1.64296 0.06068
N2 -0.00035 -0.00076 0.00008
N3 -0.00002 -0.00286 0.00022
N4 0.00036 0.00279 0.00078
N5 0.00084 -0.00094 -0.00011
N6 -0.00264 -0.00434 0.00052
N7 0.00253 0.00385 0.00048
N8 -0.00067 0.00119 0.00003
N9 0.00031 0.00084 0.00017
N10 -0.00008 0.00137 0.00026
N11 0.00043 0.00046 -0.00015
N12 -0.88540 1.64448 -0.06367
Se1 -0.00001 -0.00052 -0.00009
Se2 0.00006 0.00038 0.00025
Se3 -0.00001 0.00020 0.00040
Yb1 -0.00003 -0.00267 -0.00027
Yb2 -0.00038 0.00046 -0.00004
Yb3 -0.00018 -0.00167 -0.00062
Yb4 -0.00010 0.00030 -0.00023
Pb1 -0.00021 -0.00040 -0.00031
Pb2 0.00006 0.00064 -0.00036
Pb3 0.00002 0.00016 0.00197

N12 moved by -0.00004 -0.00080 0.01498; energy -112022.829769
N1 0.09193 -0.16792 0.00927
N2 -0.00038 -0.00079 0.00007
N3 -0.00003 -0.00286 0.00027
N4 0.00036 0.00277 0.00051
N5 0.00081 -0.00090 -0.00010
N6 -0.00166 -0.00300 0.00069
N7 0.00206 0.00244 0.00141
N8 -0.00062 0.00113 0.00003
N9 0.00032 0.00079 0.00011
N10 -0.00008 0.00137 -0.00003
N11 0.00046 0.00048 -0.00016
N12 -0.09257 0.16893 -0.01422
Se1 0.00018 -0.00011 0.00159
Se2 0.00006 0.00037 0.00011
Se3 -0.00001 0.00018 0.00011
Yb1 -0.00003 -0.00266 -0.00007
Yb2 -0.00039 0.00048 -0.00015
Yb3 -0.00018 -0.00167 -0.00037
Yb4 -0.00009 0.00028 -0.00004
Pb1 -0.00021 -0.00039 -0.00006
Pb2 0.00006 0.00066 -0.00009
Pb3 -0.00001 0.00040 0.00109

N12 moved by 0.00004 0.00080 -0.01498; energy -112022.829801
N1 -0.07694 0.14070 -0.00370
N2 -0.00040 -0.00080 0.00008
N3 -0.00002 -0.00289 -0.00012
N4 0.00036 0.00277 0.00032
N5 0.00086 -0.00098 -0.00001
N6 -0.00272 -0.00279 0.00022
N7 0.00219 0.00413 -0.00229
N8 -0.00070 0.00126 0.00015
N9 0.00031 0.00098 0.00009
N10 -0.00008 0.00136 -0.00021
N11 0.00047 0.00050 -0.00016
N12 0.07732 -0.14140 0.00885
Se1 -0.00012 -0.00080 -0.00167
Se2 0.00006 0.00037 0.00002
Se3 0.00001 0.00018 0.00005
Yb1 -0.00003 -0.00265 0.00005
Yb2 -0.00037 0.00046 -0.00028
Yb3 -0.00018 -0.00166 -0.00024
Yb4 -0.00013 0.00029 0.00008
Pb1 -0.00021 -0.00039 0.00011
Pb2 0.00006 0.00065 0.00009
Pb3 0.00023 0.00071 -0.00147

Se1 moved by 0.01500 0.00000 0.00003; energy -112022.829637
N1 0.00140 -0.00108 -0.00021
N2 -0.00039 -0.00079 0.00008
N3 0.01245 -0.00287 0.00017
N4 0.00037 0.00277 0.00042
N5 0.00084 -0.00094 -0.00006
N6 -0.00220 -0.00288 0.00044
N7 0.00212 0.00330 -0.00048
N8 -0.00066 0.00119 0.00010
N9 0.01103 0.00095 0.00000
N10 -0.00012 0.00137 -0.00014
N11 0.00047 0.00049 -0.00016
N12 -0.00009 0.00124 0.00035
Se1 -0.03942 -0.00046 0.00050
Se2 0.00005 0.00037 0.00005
Se3 0.00042 0.00018 0.00009
Yb1 -0.00003 -0.00268 -0.00001
Yb2 0.00136 0.00046 -0.00088
Yb3 -0.00009 -0.00164 -0.00029
Yb4 -0.00150 0.00028 -0.00002
Pb1 -0.00020 -0.00039 0.00003
Pb2 -0.00023 0.00065 0.00001
Pb3 0.01441 0.00047 0.00002

Se1 moved by -0.01500 0.00000 -0.00003; energy -112022.829635
N1 -0.00005 -0.00103 0.00009
N2 -0.00039 -0.00079 0.00008
N3 -0.01252 -0.00288 0.00012
N4 0.00035 0.00277 0.00043
N5 0.00084 -0.00094 -0.00006
N6 -0.00220 -0.00289 0.00044
N7 0.00212 0.00330 -0.00048
N8 -0.00066 0.00119 0.00010
N9 -0.01039 0.00083 -0.00004
N10 -0.00004 0.00137 -0.00013
N11 0.00047 0.00049 -0.00016
N12 -0.00148 0.00113 0.00003
Se1 0.03949 -0.00026 0.00069
Se2 0.00006 0.00037 0.00006
Se3 -0.00042 0.00018 0.00009
Yb1 -0.00003 -0.00266 -0.00002
Yb2 -0.00210 0.00048 -0.00091
Yb3 -0.00027 -0.00166 -0.00029
Yb4 0.00128 0.00026 -0.00003
Pb1 -0.00021 -0.00039 0.00003
Pb2 0.00035 0.00066 0.00000
Pb3 -0.01420 0.00048 -0.00003

Se1 moved by 0.00000 0.01499 -0.00058; energy -112022.829763
N1 0.00080 -0.00106 -0.00033
N2 -0.00039 -0.00079 0.00008
N3 -0.00004 -0.00262 -0.00013
N4 0.00036 0.00288 0.00042
N5 0.00084 -0.00094 -0.00006
N6 -0.00220 -0.00289 0.00044
N7 0.00212 0.00330 -0.00048
N8 -0.00066 0.00119 0.00010
N9 0.00037 0.02276 0.00024
N10 -0.00008 0.00137 -0.00011
N11 0.00047 0.00049 -0.00016
N12 -0.00071 0.00125 0.00046
Se1 -0.00006 -0.02192 0.00122
Se2 0.00006 0.00036 0.00007
Se3 -0.00001 0.00093 0.00010
Yb1 -0.00003 -0.00267 -0.00002
Yb2 -0.00034 0.00322 -0.00073
Yb3 -0.00018 -0.00162 -0.00033
Yb4 -0.00010 -0.00322 -0.00048
Pb1 -0.00021 -0.00039 0.00002
Pb2 0.00006 0.00008 0.00003
Pb3 -0.00007 0.00028 -0.00036

Se1 moved by 0.00000 -0.01499 0.00058; energy -112022.829775
N1 0.00054 -0.00102 0.00017
N2 -0.00039 -0.00079 0.00008
N3 0.00000 -0.00312 0.00053
N4 0.00036 0.00266 0.00042
N5 0.00084 -0.00094 -0.00006
N6 -0.00220 -0.00288 0.00044
N7 0.00212 0.00330 -0.00048
N8 -0.00066 0.00119 0.00010
N9 0.00027 -0.02097 -0.00099
N10 -0.00008 0.00135 -0.00013
N11 0.00047 0.00049 -0.00016
N12 -0.00084 0.00108 -0.00011
Se1 0.00012 0.02143 -0.00079
Se2 0.00006 0.00038 0.00006
Se3 0.00000 -0.00056 0.00001
Yb1 -0.00003 -0.00264 -0.00001
Yb2 -0.00042 -0.00226 0.00036
Yb3 -0.00018 -0.00172 -0.00027
Yb4 -0.00012 0.00378 0.00068
Pb1 -0.00021 -0.00039 0.00003
Pb2 0.00006 0.00123 -0.00008
Pb3 0.00028 0.00039 0.00016

Se1 moved by -0.00004 -0.00080 0.01498; energy -112022.829403
N1 0.00122 -0.00103 0.00159
N2 -0.00022 -0.00063 0.00010
N3 -0.00006 -0.00286 0.01444
N4 0.00035 0.00281 0.00211
N5 0.00084 -0.00094 -0.00006
N6 -0.00223 -0.00293 0.00042
N7 0.00215 0.00334 -0.00050
N8 -0.00066 0.00120 0.00009
N9 0.00033 -0.00090 -0.01039
N10 -0.00009 0.00142 0.00133
N11 0.00030 0.00032 -0.00012
N12 -0.00135 0.00131 0.00183
Se1 0.00019 -0.00107 -0.07038
Se2 0.00005 0.00040 0.00081
Se3 0.00000 0.00012 0.00013
Yb1 -0.00002 -0.00272 -0.00117
Yb2 -0.00047 0.00178 0.04399
Yb3 -0.00018 -0.00168 -0.00135
Yb4 -0.00011 0.00054 0.00211
Pb1 -0.00020 -0.00044 -0.00127
Pb2 0.00006 0.00057 -0.00234
Pb3 0.00008 0.00139 0.01858

Se1 moved by 0.00004 0.00080 -0.01498; energy -112022.829394
N1 0.00013 -0.00106 -0.00167
N2 -0.00056 -0.00096 0.00005
N3 0.00001 -0.00292 -0.01460
N4 0.00036 0.00273 -0.00126
N5 0.00084 -0.00094 -0.00005
N6 -0.00217 -0.00285 0.00046
N7 0.00208 0.00326 -0.00046
N8 -0.00066 0.00119 0.00010
N9 0.00031 0.00278 0.01046
N10 -0.00008 0.00132 -0.00162
N11 0.00063 0.00066 -0.00020
N12 -0.00022 0.00105 -0.00140
Se1 -0.00013 0.00006 0.07216
Se2 0.00006 0.00034 -0.00070
Se3 0.00000 0.00025 0.00007
Yb1 -0.00003 -0.00264 0.00114
Yb2 -0.00028 -0.00085 -0.04600
Yb3 -0.00018 -0.00159 0.00078
Yb4 -0.00011 -0.00003 -0.00204
Pb1 -0.00021 -0.00034 0.00132
Pb2 0.00005 0.00074 0.00234
Pb3 0.00013 -0.00021 -0.01889

Se2 moved by 0.01500 0.00000 0.00003; energy -112022.829663
N1 0.00068 -0.00105 -0.00008
N2 0.00036 -0.00091 0.00015
N3 -0.00001 -0.00287 0.00007
N4 0.01313 0.00276 0.00037
N5 0.00083 -0.00094 -0.00006
N6 -0.00220 -0.00289 0.00044
N7 0.00212 0.00330 -0.00048
N8 -0.00066 0.00119 0.00010
N9 0.00031 0.00089 0.00010
N10 0.00890 0.00132 0.00001
N11 0.00130 0.00055 -0.00024
N12 -0.00078 0.00118 0.00018
Se1 0.00003 -0.00045 -0.00002
Se2 -0.03591 0.00063 -0.00060
Se3 -0.00009 0.00018 0.00008
Yb1 0.00002 -0.00261 0.00062
Yb2 -0.00037 0.00048 -0.00021
Yb3 -0.00185 -0.00167 -0.00026
Yb4 -0.00009 0.00028 0.00003
Pb1 0.01399 -0.00059 -0.00006
Pb2 0.00019 0.00066 0.00001
Pb3 0.00011 0.00056 -0.00016

Se2 moved by -0.01500 0.00000 -0.00003; energy -112022.829661
N1 0.00067 -0.00105 -0.00008
N2 -0.00114 -0.00066 -0.00003
N3 -0.00003 -0.00288 0.00008
N4 -0.01241 0.00278 0.00033
N5 0.00084 -0.00094 -0.00006
N6 -0.00220 -0.00289 0.00044
N7 0.00212 0.00330 -0.00048
N8 -0.00066 0.00120 0.00010
N9 0.00033 0.00089 0.00011
N10 -0.00907 0.00143 -0.00004
N11 -0.00037 0.00042 -0.00011
N12 -0.00078 0.00118 0.00018
Se1 0.00003 -0.00046 -0.00002
Se2 0.03602 0.00042 -0.00042
Se3 0.00009 0.00018 0.00009
Yb1 -0.00007 -0.00264 0.00060
Yb2 -0.00038 0.00048 -0.00022
Yb3 0.00149 -0.00164 -0.00025
Yb4 -0.00013 0.00027 0.00002
Pb1 -0.01440 -0.00061 -0.00010
Pb2 -0.00007 0.00066 0.00000
Pb3 0.00010 0.00056 -0.00017

Se2 moved by 0.00000 0.01499 -0.00058; energy -112022.829846
N1 0.00068 -0.00105 -0.00008
N2 -0.00043 -0.00074 -0.00010
N3 -0.00002 -0.00278 0.00013
N4 0.00039 0.00322 0.00105
N5 0.00083 -0.00094 -0.00006
N6 -0.00220 -0.00289 0.00044
N7 0.00212 0.00330 -0.00048
N8 -0.00066 0.00119 0.00010
N9 0.00032 0.00089 0.00008
N10 -0.00012 0.01661 -0.00342
N11 0.00032 0.00037 -0.00004
N12 -0.00078 0.00118 0.00018
Se1 0.00003 -0.00046 -0.00001
Se2 0.00017 -0.01161 0.00141
Se3 0.00000 -0.00012 -0.00001
Yb1 -0.00007 0.00096 0.00020
Yb2 -0.00038 0.00048 -0.00020
Yb3 -0.00019 -0.00424 0.00068
Yb4 -0.00011 0.00028 0.00004
Pb1 -0.00007 -0.00471 0.00030
Pb2 0.00006 0.00052 -0.00005
Pb3 0.00011 0.00056 -0.00016

Se2 moved by 0.00000 -0.01499 0.00058; energy -112022.829830
N1 0.00068 -0.00105 -0.00008
N2 -0.00036 -0.00087 0.00026
N3 -0.00002 -0.00297 0.00001
N4 0.00033 0.00234 -0.00048
N5 0.00084 -0.00094 -0.00006
N6 -0.00220 -0.00289 0.00044
N7 0.00212 0.00330 -0.00048
N8 -0.00066 0.00120 0.00010
N9 0.00032 0.00088 0.00012
N10 -0.00005 -0.01376 0.00410
N11 0.00062 0.00064 -0.00027
N12 -0.00078 0.00118 0.00017
Se1 0.00003 -0.00044 -0.00001
Se2 -0.00005 0.01336 -0.00184
Se3 0.00000 0.00048 0.00020
Yb1 0.00002 -0.00623 -0.00028
Yb2 -0.00038 0.00047 -0.00021
Yb3 -0.00017 0.00088 -0.00143
Yb4 -0.00011 0.00029 0.00000
Pb1 -0.00034 0.00278 -0.00019
Pb2 0.00006 0.00079 0.00008
Pb3 0.00011 0.00056 -0.00016

Se2 moved by -0.00004 -0.00080 0.01498; energy -112022.829422
N1 0.00050 -0.00087 -0.00005
N2 -0.00091 -0.00093 0.00182
N3 -0.00003 -0.00281 0.00205
N4 0.00032 0.00367 0.01403
N5 0.00087 -0.00099 -0.00008
N6 -0.00220 -0.00288 0.00044
N7 0.00212 0.00329 -0.00048
N8 -0.00069 0.00124 0.00008
N9 0.00031 0.00095 0.00159
N10 -0.00007 -0.00179 -0.00836
N11 0.00101 0.00068 0.00144
N12 -0.00061 0.00100 0.00021
Se1 0.00003 -0.00042 0.00074
Se2 0.00019 0.00003 -0.06844
Se3 0.00000 0.00026 0.00036
Yb1 -0.00011 -0.00123 0.04216
Yb2 -0.00037 0.00042 -0.00138
Yb3 -0.00018 -0.00107 0.00190
Yb4 -0.00011 0.00023 -0.00116
Pb1 -0.00025 0.00004 0.01638
Pb2 0.00006 0.00065 -0.00188
Pb3 0.00011 0.00051 -0.00139

Se2 moved by 0.00004 0.00080 -0.01498; energy -112022.829430
N1 0.00085 -0.00123 -0.00010
N2 0.00014 -0.00066 -0.00176
N3 -0.00002 -0.00294 -0.00191
N4 0.00039 0.00193 -0.01292
N5 0.00080 -0.00089 -0.00004
N6 -0.00220 -0.00289 0.00045
N7 0.00212 0.00330 -0.00048
N8 -0.00062 0.00115 0.00012
N9 0.00032 0.00082 -0.00139
N10 -0.00010 0.00446 0.00824
N11 -0.00009 0.00030 -0.00184
N12 -0.00096 0.00135 0.00014
Se1 0.00003 -0.00049 -0.00078
Se2 -0.00007 0.00065 0.06673
Se3 0.00000 0.00011 -0.00020
Yb1 0.00005 -0.00405 -0.04066
Yb2 -0.00038 0.00054 0.00096
Yb3 -0.00018 -0.00219 -0.00237
Yb4 -0.00011 0.00032 0.00123
Pb1 -0.00016 -0.00085 -0.01640
Pb2 0.00006 0.00067 0.00190
Pb3 0.00010 0.00061 0.00107

Se3 moved by 0.01500 0.00000 0.00003; energy -112022.829628
N1 0.00068 -0.00105 -0.00007
N2 -0.00039 -0.00079 0.00008
N3 0.00930 -0.00287 0.00018
N4 0.00228 0.00277 0.00042
N5 0.00084 -0.00094 -0.00006
N6 -0.00220 -0.00289 0.00044
N7 0.00212 0.00330 -0.00048
N8 -0.00066 0.00119 0.00010
N9 0.01106 0.00089 0.00007
N10 -0.00466 0.00136 -0.00015
N11 0.00047 0.00049 -0.00016
N12 -0.00078 0.00118 0.00017
Se1 0.00045 -0.00046 -0.00001
Se2 -0.00003 0.00037 0.00007
Se3 -0.04055 0.00014 -0.00073
Yb1 0.00048 -0.00266 -0.00002
Yb2 -0.00194 0.00047 -0.00018
Yb3 0.00637 -0.00166 -0.00016
Yb4 0.00453 0.00031 0.00069
Pb1 -0.00016 -0.00039 0.00002
Pb2 0.01303 0.00067 -0.00007
Pb3 -0.00028 0.00056 -0.00017

Se3 moved by -0.01500 0.00000 -0.00003; energy -112022.829628
N1 0.00067 -0.00105 -0.00009
N2 -0.00039 -0.00079 0.00008
N3 -0.00935 -0.00288 0.00015
N4 -0.00156 0.00277 0.00042
N5 0.00084 -0.00094 -0.00006
N6 -0.00220 -0.00289 0.00044
N7 0.00212 0.00330 -0.00048
N8 -0.00066 0.00119 0.00010
N9 -0.01043 0.00088 0.00003
N10 0.00449 0.00136 -0.00013
N11 0.00047 0.00049 -0.00016
N12 -0.00079 0.00117 0.00018
Se1 -0.00039 -0.00045 -0.00001
Se2 0.00015 0.00037 0.00007
Se3 0.04054 0.00016 -0.00057
Yb1 -0.00054 -0.00266 -0.00002
Yb2 0.00119 0.00048 -0.00017
Yb3 -0.00674 -0.00167 -0.00020
Yb4 -0.00475 0.00031 0.00069
Pb1 -0.00026 -0.00039 0.00002
Pb2 -0.01291 0.00067 -0.00013
Pb3 0.00049 0.00056 -0.00017

Se3 moved by 0.00000 0.01499 -0.00058; energy -112022.829650
N1 0.00068 -0.00106 -0.00008
N2 -0.00039 -0.00079 0.00007
N3 -0.00002 0.01069 0.00020
N4 0.00036 0.00764 0.00020
N5 0.00084 -0.00094 -0.00006
N6 -0.00220 -0.00289 0.00044
N7 0.00212 0.00330 -0.00048
N8 -0.00066 0.00119 0.00010
N9 0.00032 0.00168 -0.00002
N10 -0.00008 0.00210 -0.00007
N11 0.00047 0.00049 -0.00016
N12 -0.00078 0.00117 0.00017
Se1 0.00003 0.00028 -0.00003
Se2 0.00006 0.00007 0.00010
Se3 -0.00001 -0.03770 0.00193
Yb1 -0.00003 -0.00245 -0.00008
Yb2 -0.00038 -0.00092 -0.00049
Yb3 -0.00018 -0.00490 -0.00032
Yb4 -0.00010 -0.00139 -0.00027
Pb1 -0.00021 -0.00036 0.00001
Pb2 0.00005 0.02471 -0.00108
Pb3 0.00011 0.00006 -0.00012

Se3 moved by 0.00000 -0.01499 0.00058; energy -112022.829645
N1 0.00068 -0.00105 -0.00008
N2 -0.00039 -0.00079 0.00008
N3 -0.00003 -0.01642 0.00049
N4 0.00035 -0.00211 0.00051
N5 0.00084 -0.00094 -0.00006
N6 -0.00220 -0.00289 0.00044
N7 0.00212 0.00330 -0.00048
N8 -0.00066 0.00119 0.00010
N9 0.00032 0.00008 0.00008
N10 -0.00008 0.00062 -0.00014
N11 0.00047 0.00049 -0.00016
N12 -0.00079 0.00118 0.00018
Se1 0.00003 -0.00119 0.00002
Se2 0.00006 0.00066 0.00000
Se3 0.00000 0.03803 -0.00184
Yb1 -0.00003 -0.00287 0.00006
Yb2 -0.00037 0.00187 0.00007
Yb3 -0.00018 0.00157 -0.00029
Yb4 -0.00011 0.00196 0.00032
Pb1 -0.00021 -0.00042 0.00003
Pb2 0.00006 -0.02335 0.00082
Pb3 0.00011 0.00106 -0.00017

Se3 moved by -0.00004 -0.00080 0.01498; energy -112022.829027
N1 0.00039 -0.00074 -0.00009
N2 -0.00018 -0.00059 0.00011
N3 -0.00001 -0.00440 -0.00859
N4 0.00036 0.00264 -0.00032
N5 0.00084 -0.00095 -0.00006
N6 -0.00220 -0.00289 0.00044
N7 0.00212 0.00330 -0.00048
N8 -0.00066 0.00120 0.00010
N9 0.00028 0.00095 0.01379
N10 -0.00008 0.00136 0.00274
N11 0.00026 0.00029 -0.00011
N12 -0.00049 0.00087 0.00019
Se1 0.00003 -0.00046 0.00001
Se2 0.00005 0.00029 0.00034
Se3 0.00027 -0.00051 -0.12079
Yb1 -0.00003 -0.00274 0.00021
Yb2 -0.00038 0.00063 0.00045
Yb3 -0.00028 0.00062 0.04982
Yb4 -0.00020 0.00194 0.03993
Pb1 -0.00020 -0.00038 -0.00225
Pb2 0.00000 -0.00082 0.02704
Pb3 0.00011 0.00038 -0.00248

Se3 moved by 0.00004 0.00080 -0.01498; energy -112022.829018
N1 0.00096 -0.00136 -0.00007
N2 -0.00060 -0.00100 0.00004
N3 -0.00004 -0.00145 0.00890
N4 0.00036 0.00294 0.00116
N5 0.00083 -0.00093 -0.00006
N6 -0.00220 -0.00288 0.00044
N7 0.00212 0.00330 -0.00048
N8 -0.00065 0.00119 0.00010
N9 0.00035 0.00084 -0.01329
N10 -0.00008 0.00138 -0.00306
N11 0.00067 0.00070 -0.00021
N12 -0.00107 0.00148 0.00016
Se1 0.00003 -0.00046 -0.00006
Se2 0.00006 0.00045 -0.00021
Se3 -0.00028 0.00098 0.12221
Yb1 -0.00003 -0.00260 -0.00027
Yb2 -0.00038 0.00036 -0.00087
Yb3 -0.00007 -0.00410 -0.05358
Yb4 -0.00002 -0.00133 -0.03833
Pb1 -0.00021 -0.00040 0.00233
Pb2 0.00012 0.00217 -0.02707
Pb3 0.00010 0.00074 0.00218

Yb1 moved by 0.01500 0.00000 0.00003; energy -112022.828924
N1 0.00068 -0.00105 -0.00008
N2 -0.00053 -0.00077 0.00008
N3 0.00029 -0.00288 0.00007
N4 0.05481 0.00291 0.00307
N5 0.00084 -0.00094 -0.00006
N6 -0.00220 -0.00289 0.00044
N7 0.00212 0.00330 -0.00048
N8 -0.00066 0.00119 0.00010
N9 0.00042 0.00089 0.00009
N10 0.02342 0.00133 0.00012
N11 0.00032 0.00046 -0.00016
N12 -0.00078 0.00118 0.00017
Se1 0.00003 -0.00046 -0.00003
Se2 0.00010 0.00030 -0.00033
Se3 0.00050 0.00018 0.00008
Yb1 -0.13441 -0.00280 -0.00305
Yb2 -0.00047 0.00049 -0.00020
Yb3 0.06173 -0.00157 0.00005
Yb4 -0.00023 0.00026 0.00006
Pb1 -0.00414 -0.00036 0.00023
Pb2 -0.00195 0.00065 -0.00003
Pb3 0.00010 0.00056 -0.00016

Yb1 moved by -0.01500 0.00000 -0.00003; energy -112022.828925
N1 0.00068 -0.00105 -0.00008
N2 -0.00026 -0.00082 0.00008
N3 -0.00034 -0.00288 0.00006
N4 -0.05413 0.00287 0.00280
N5 0.00083 -0.00094 -0.00006
N6 -0.00220 -0.00289 0.00044
N7 0.00212 0.00330 -0.00048
N8 -0.00066 0.00119 0.00010
N9 0.00022 0.00089 0.00009
N10 -0.02358 0.00140 0.00001
N11 0.00062 0.00052 -0.00015
N12 -0.00078 0.00118 0.00017
Se1 0.00003 -0.00046 -0.00003
Se2 0.00002 0.00039 -0.00033
Se3 -0.00051 0.00019 0.00007
Yb1 0.13439 -0.00289 -0.00243
Yb2 -0.00029 0.00049 -0.00020
Yb3 -0.06209 -0.00158 -0.00020
Yb4 0.00001 0.00027 0.00006
Pb1 0.00373 -0.00040 0.00023
Pb2 0.00206 0.00066 -0.00002
Pb3 0.00011 0.00056 -0.00015

Yb1 moved by 0.00000 0.01499 -0.00058; energy -112022.828476
N1 0.00068 -0.00105 -0.00008
N2 -0.00038 -0.00078 0.00007
N3 -0.00002 -0.00282 0.00007
N4 0.00031 0.03777 -0.00015
N5 0.00083 -0.00094 -0.00006
N6 -0.00220 -0.00289 0.00044
N7 0.00212 0.00330 -0.00048
N8 -0.00066 0.00119 0.00010
N9 0.00032 0.00090 0.00009
N10 -0.00009 0.03310 0.00015
N11 0.00044 0.00046 -0.00015
N12 -0.00078 0.00118 0.00017
Se1 0.00003 -0.00047 -0.00002
Se2 0.00007 0.00396 0.00019
Se3 0.00000 0.00040 -0.00001
Yb1 0.00006 -0.19161 0.00403
Yb2 -0.00038 0.00046 -0.00021
Yb3 -0.00019 0.09497 -0.00325
Yb4 -0.00011 0.00028 0.00007
Pb1 -0.00022 0.02171 -0.00086
Pb2 0.00006 0.00030 0.00004
Pb3 0.00011 0.00057 -0.00016

Yb1 moved by 0.00000 -0.01499 0.00058; energy -112022.828560
N1 0.00067 -0.00104 -0.00008
N2 -0.00039 -0.00080 0.00008
N3 -0.00003 -0.00294 0.00015
N4 0.00040 -0.03220 0.00092
N5 0.00084 -0.00094 -0.00006
N6 -0.00220 -0.00289 0.00044
N7 0.00212 0.00330 -0.00048
N8 -0.00066 0.00119 0.00010
N9 0.00032 0.00088 0.00013
N10 -0.00007 -0.02989 -0.00010
N11 0.00048 0.00051 -0.00016
N12 -0.00078 0.00117 0.00018
Se1 0.00003 -0.00045 -0.00001
Se2 0.00005 -0.00320 0.00012
Se3 0.00000 -0.00005 0.00009
Yb1 -0.00011 0.18563 -0.00511
Yb2 -0.00038 0.00052 -0.00025
Yb3 -0.00018 -0.09809 0.00435
Yb4 -0.00011 0.00025 0.00001
Pb1 -0.00019 -0.02253 0.00006
Pb2 0.00006 0.00100 -0.00020
Pb3 0.00011 0.00055 -0.00018

Yb1 moved by -0.00004 -0.00080 0.01498; energy -112022.828435
N1 0.00092 -0.00130 -0.00011
N2 -0.00020 -0.00054 0.00012
N3 -0.00002 -0.00296 -0.00140
N4 0.00019 0.00423 0.08437
N5 0.00083 -0.00093 -0.00007
N6 -0.00220 -0.00288 0.00044
N7 0.00211 0.00329 -0.00048
N8 -0.00065 0.00119 0.00008
N9 0.00032 0.00079 -0.00165
N10 -0.00022 0.00012 0.06331
N11 0.00028 0.00025 -0.00012
N12 -0.00103 0.00143 0.00013
Se1 0.00004 -0.00050 -0.00118
Se2 -0.00002 0.00191 0.04067
Se3 -0.00001 0.00012 0.00035
Yb1 0.00041 0.00445 -0.19953
Yb2 -0.00038 0.00055 0.00098
Yb3 -0.00019 -0.01094 -0.01150
Yb4 -0.00011 0.00030 0.00070
Pb1 -0.00023 -0.00028 0.01128
Pb2 0.00004 0.00111 0.01200
Pb3 0.00010 0.00062 0.00158

Yb1 moved by 0.00004 0.00080 -0.01498; energy -112022.828425
N1 0.00043 -0.00080 -0.00005
N2 -0.00059 -0.00106 0.00003
N3 -0.00003 -0.00280 0.00158
N4 0.00052 0.00151 -0.08199
N5 0.00084 -0.00095 -0.00005
N6 -0.00220 -0.00289 0.00044
N7 0.00212 0.00330 -0.00048
N8 -0.00067 0.00120 0.00011
N9 0.00032 0.00099 0.00188
N10 0.00006 0.00248 -0.06395
N11 0.00067 0.00075 -0.00020
N12 -0.00054 0.00093 0.00022
Se1 0.00003 -0.00041 0.00112
Se2 0.00014 -0.00138 -0.04213
Se3 0.00000 0.00025 -0.00013
Yb1 -0.00046 -0.00949 0.20075
Yb2 -0.00037 0.00043 -0.00142
Yb3 -0.00018 0.00732 0.01027
Yb4 -0.00011 0.00024 -0.00070
Pb1 -0.00018 -0.00034 -0.01156
Pb2 0.00008 0.00021 -0.01186
Pb3 0.00011 0.00050 -0.00190

Yb2 moved by 0.01500 0.00000 0.00003; energy -112022.828905
N1 0.00055 -0.00103 -0.00007
N2 -0.00039 -0.00079 0.00008
N3 0.04952 -0.00295 -0.00218
N4 0.00037 0.00277 0.00046
N5 0.00084 -0.00094 -0.00006
N6 -0.00220 -0.00289 0.00044
N7 0.00212 0.00330 -0.00048
N8 -0.00066 0.00120 0.00010
N9 0.02510 0.00089 -0.00004
N10 0.00003 0.00137 -0.00013
N11 0.00047 0.00049 -0.00016
N12 -0.00090 0.00117 0.00016
Se1 0.00179 -0.00040 0.00042
Se2 0.00006 0.00037 0.00005
Se3 -0.00157 0.00018 0.00006
Yb1 -0.00012 -0.00269 -0.00004
Yb2 -0.13657 0.00049 0.00207
Yb3 -0.00033 -0.00163 -0.00030
Yb4 0.06323 0.00030 0.00001
Pb1 -0.00021 -0.00039 0.00002
Pb2 0.00216 0.00066 -0.00006
Pb3 -0.00331 0.00052 -0.00037

Yb2 moved by -0.01500 0.00000 -0.00003; energy -112022.828917
N1 0.00079 -0.00106 -0.00009
N2 -0.00039 -0.00079 0.00008
N3 -0.04956 -0.00295 -0.00237
N4 0.00034 0.00277 0.00046
N5 0.00084 -0.00094 -0.00006
N6 -0.00220 -0.00288 0.00044
N7 0.00212 0.00330 -0.00048
N8 -0.00066 0.00120 0.00010
N9 -0.02446 0.00084 -0.00014
N10 -0.00020 0.00137 -0.00013
N11 0.00047 0.00049 -0.00016
N12 -0.00066 0.00118 0.00019
Se1 -0.00172 -0.00048 0.00040
Se2 0.00005 0.00037 0.00005
Se3 0.00157 0.00018 0.00007
Yb1 0.00006 -0.00269 -0.00003
Yb2 0.13580 0.00061 0.00262
Yb3 -0.00004 -0.00163 -0.00029
Yb4 -0.06345 0.00030 -0.00025
Pb1 -0.00020 -0.00039 0.00002
Pb2 -0.00204 0.00066 -0.00007
Pb3 0.00352 0.00057 -0.00036

Yb2 moved by 0.00000 0.01499 -0.00058; energy -112022.828602
N1 0.00071 -0.00106 -0.00009
N2 -0.00039 -0.00080 0.00008
N3 -0.00001 0.02663 -0.00172
N4 0.00036 0.00240 0.00040
N5 0.00084 -0.00094 -0.00006
N6 -0.00220 -0.00289 0.00044
N7 0.00212 0.00330 -0.00048
N8 -0.00066 0.00119 0.00010
N9 0.00033 0.02567 -0.00174
N10 -0.00008 0.00131 -0.00015
N11 0.00047 0.00049 -0.00016
N12 -0.00079 0.00120 0.00019
Se1 0.00002 0.00229 -0.00045
Se2 0.00006 0.00038 0.00004
Se3 -0.00001 -0.00119 0.00024
Yb1 -0.00003 -0.00272 0.00001
Yb2 -0.00041 -0.17787 0.00836
Yb3 -0.00018 -0.00159 -0.00028
Yb4 -0.00013 0.10354 -0.00470
Pb1 -0.00021 -0.00038 0.00004
Pb2 0.00006 0.00103 -0.00003
Pb3 0.00012 0.02001 -0.00005

Yb2 moved by 0.00000 -0.01499 0.00058; energy -112022.828589
N1 0.00066 -0.00105 -0.00006
N2 -0.00039 -0.00079 0.00008
N3 -0.00004 -0.03238 0.00173
N4 0.00036 0.00314 0.00040
N5 0.00084 -0.00094 -0.00006
N6 -0.00220 -0.00288 0.00044
N7 0.00212 0.00330 -0.00048
N8 -0.00066 0.00120 0.00010
N9 0.00031 -0.02337 0.00209
N10 -0.00008 0.00143 -0.00016
N11 0.00047 0.00049 -0.00016
N12 -0.00079 0.00117 0.00017
Se1 0.00005 -0.00320 0.00008
Se2 0.00006 0.00036 0.00005
Se3 0.00000 0.00157 0.00015
Yb1 -0.00003 -0.00265 -0.00002
Yb2 -0.00035 0.17832 -0.00805
Yb3 -0.00018 -0.00168 -0.00030
Yb4 -0.00009 -0.10305 0.00308
Pb1 -0.00021 -0.00040 0.00003
Pb2 0.00006 0.00029 0.00038
Pb3 0.00009 -0.01886 0.00049

Yb2 moved by -0.00004 -0.00080 0.01498; energy -112022.828489
N1 0.00048 -0.00086 -0.00006
N2 -0.00065 -0.00105 0.00003
N3 -0.00022 -0.00375 0.08221
N4 0.00036 0.00264 -0.00138
N5 0.00083 -0.00093 -0.00006
N6 -0.00220 -0.00288 0.00043
N7 0.00211 0.00330 -0.00049
N8 -0.00065 0.00118 0.00009
N9 0.00018 0.00210 0.06494
N10 -0.00008 0.00129 -0.00237
N11 0.00072 0.00075 -0.00022
N12 -0.00059 0.00100 0.00023
Se1 -0.00005 0.00061 0.04574
Se2 0.00006 0.00033 -0.00112
Se3 0.00000 -0.00002 0.00075
Yb1 -0.00003 -0.00261 0.00119
Yb2 0.00009 0.01079 -0.19203
Yb3 -0.00019 -0.00156 0.00238
Yb4 -0.00009 -0.01001 -0.02445
Pb1 -0.00021 -0.00032 0.00199
Pb2 0.00004 0.00109 0.01053
Pb3 0.00008 -0.00110 0.01164

Yb2 moved by 0.00004 0.00080 -0.01498; energy -112022.828503
N1 0.00085 -0.00121 -0.00010
N2 -0.00013 -0.00054 0.00012
N3 0.00018 -0.00211 -0.08390
N4 0.00035 0.00290 0.00221
N5 0.00084 -0.00095 -0.00005
N6 -0.00220 -0.00289 0.00045
N7 0.00212 0.00330 -0.00047
N8 -0.00067 0.00121 0.00010
N9 0.00046 -0.00031 -0.06438
N10 -0.00009 0.00145 0.00209
N11 0.00021 0.00024 -0.00009
N12 -0.00096 0.00133 0.00012
Se1 0.00011 -0.00146 -0.04421
Se2 0.00005 0.00042 0.00124
Se3 0.00000 0.00038 -0.00050
Yb1 -0.00002 -0.00276 -0.00121
Yb2 -0.00084 -0.00998 0.19039
Yb3 -0.00018 -0.00171 -0.00296
Yb4 -0.00013 0.01087 0.02530
Pb1 -0.00020 -0.00046 -0.00196
Pb2 0.00008 0.00021 -0.01058
Pb3 0.00013 0.00209 -0.01163

Yb3 moved by 0.01500 0.00000 0.00003; energy -112022.828498
N1 0.00068 -0.00105 -0.00008
N2 -0.00039 -0.00079 0.00009
N3 0.00069 -0.00287 0.00006
N4 0.02987 0.00270 0.00020
N5 0.00084 -0.00094 -0.00006
N6 -0.00220 -0.00289 0.00044
N7 0.00212 0.00330 -0.00048
N8 -0.00066 0.00119 0.00010
N9 0.00136 0.00089 0.00015
N10 0.08608 0.00127 -0.00283
N11 0.00046 0.00050 -0.00017
N12 -0.00078 0.00118 0.00017
Se1 0.00013 -0.00046 -0.00003
Se2 -0.00157 0.00037 0.00003
Se3 0.00650 0.00021 0.00015
Yb1 0.06190 -0.00276 -0.00015
Yb2 -0.00052 0.00050 -0.00024
Yb3 -0.19102 -0.00142 0.00274
Yb4 -0.00215 0.00026 0.00003
Pb1 0.00343 -0.00040 -0.00008
Pb2 0.00515 0.00064 0.00013
Pb3 0.00009 0.00056 -0.00018

Yb3 moved by -0.01500 0.00000 -0.00003; energy -112022.828503
N1 0.00067 -0.00105 -0.00008
N2 -0.00038 -0.00079 0.00006
N3 -0.00076 -0.00288 0.00005
N4 -0.02917 0.00271 0.00010
N5 0.00084 -0.00094 -0.00006
N6 -0.00220 -0.00288 0.00044
N7 0.00212 0.00330 -0.00048
N8 -0.00066 0.00119 0.00010
N9 -0.00070 0.00089 0.00014
N10 -0.08629 0.00122 -0.00315
N11 0.00047 0.00048 -0.00015
N12 -0.00078 0.00118 0.00018
Se1 -0.00006 -0.00046 -0.00003
Se2 0.00169 0.00038 0.00003
Se3 -0.00651 0.00020 0.00013
Yb1 -0.06197 -0.00276 -0.00042
Yb2 -0.00022 0.00050 -0.00023
Yb3 0.19071 -0.00137 0.00348
Yb4 0.00191 0.00026 0.00005
Pb1 -0.00383 -0.00039 -0.00009
Pb2 -0.00503 0.00065 0.00012
Pb3 0.00012 0.00056 -0.00018

Yb3 moved by 0.00000 0.01499 -0.00058; energy -112022.828898
N1 0.00067 -0.00105 -0.00008
N2 -0.00040 -0.00081 0.00007
N3 -0.00003 -0.00258 0.00014
N4 0.00036 0.01038 0.00107
N5 0.00084 -0.00094 -0.00006
N6 -0.00220 -0.00289 0.00044
N7 0.00212 0.00330 -0.00048
N8 -0.00066 0.00119 0.00010
N9 0.00032 0.00093 0.00012
N10 -0.00009 0.03080 -0.00103
N11 0.00048 0.00049 -0.00015
N12 -0.00078 0.00117 0.00017
Se1 0.00003 -0.00041 -0.00003
Se2 0.00005 -0.00218 0.00049
Se3 0.00000 -0.00310 0.00018
Yb1 -0.00004 0.09377 -0.00442
Yb2 -0.00038 0.00054 -0.00024
Yb3 -0.00017 -0.13622 0.00387
Yb4 -0.00011 0.00049 -0.00007
Pb1 -0.00021 0.00000 0.00025
Pb2 0.00006 0.00664 -0.00018
Pb3 0.00011 0.00048 -0.00017

Yb3 moved by 0.00000 -0.01499 0.00058; energy -112022.828943
N1 0.00068 -0.00105 -0.00008
N2 -0.00039 -0.00079 0.00008
N3 -0.00003 -0.00319 -0.00017
N4 0.00035 -0.00529 -0.00035
N5 0.00083 -0.00094 -0.00006
N6 -0.00220 -0.00289 0.00044
N7 0.00212 0.00330 -0.00048
N8 -0.00066 0.00119 0.00010
N9 0.00032 0.00085 0.00011
N10 -0.00008 -0.02806 0.00070
N11 0.00046 0.00051 -0.00016
N12 -0.00079 0.00118 0.00018
Se1 0.00003 -0.00051 -0.00004
Se2 0.00006 0.00298 -0.00022
Se3 0.00000 0.00344 -0.00020
Yb1 -0.00001 -0.09928 0.00271
Yb2 -0.00038 0.00046 -0.00019
Yb3 -0.00019 0.13355 -0.00298
Yb4 -0.00011 0.00003 0.00010
Pb1 -0.00021 -0.00081 0.00014
Pb2 0.00006 -0.00533 0.00051
Pb3 0.00010 0.00064 -0.00014

Yb3 moved by -0.00004 -0.00080 0.01498; energy -112022.828419
N1 0.00097 -0.00135 -0.00010
N2 -0.00054 -0.00095 0.00003
N3 -0.00003 -0.00286 0.00260
N4 0.00023 0.00370 0.05729
N5 0.00083 -0.00093 -0.00006
N6 -0.00220 -0.00288 0.00044
N7 0.00212 0.00330 -0.00048
N8 -0.00065 0.00118 0.00009
N9 0.00033 0.00076 -0.00360
N10 -0.00032 0.00387 0.08961
N11 0.00062 0.00066 -0.00022
N12 -0.00108 0.00148 0.00013
Se1 0.00004 -0.00053 -0.00109
Se2 0.00006 0.00164 0.00221
Se3 -0.00011 0.00243 0.05337
Yb1 -0.00003 -0.01192 -0.01044
Yb2 -0.00038 0.00061 0.00244
Yb3 0.00033 0.00113 -0.20222
Yb4 -0.00012 0.00036 0.00544
Pb1 -0.00024 -0.00026 0.01218
Pb2 0.00007 -0.00010 -0.00975
Pb3 0.00010 0.00068 0.00213

Yb3 moved by 0.00004 0.00080 -0.01498; energy -112022.828438
N1 0.00037 -0.00074 -0.00005
N2 -0.00024 -0.00064 0.00012
N3 -0.00002 -0.00290 -0.00242
N4 0.00049 0.00193 -0.05618
N5 0.00084 -0.00095 -0.00005
N6 -0.00220 -0.00289 0.00044
N7 0.00212 0.00330 -0.00048
N8 -0.00066 0.00120 0.00010
N9 0.00031 0.00102 0.00387
N10 0.00017 -0.00133 -0.09157
N11 0.00032 0.00033 -0.00009
N12 -0.00048 0.00087 0.00022
Se1 0.00003 -0.00038 0.00104
Se2 0.00006 -0.00093 -0.00207
Se3 0.00010 -0.00188 -0.04998
Yb1 -0.00002 0.00687 0.01129
Yb2 -0.00037 0.00039 -0.00289
Yb3 -0.00070 -0.00471 0.19903
Yb4 -0.00010 0.00016 -0.00533
Pb1 -0.00018 -0.00054 -0.01221
Pb2 0.00004 0.00138 0.00967
Pb3 0.00011 0.00043 -0.00247

Yb4 moved by 0.01500 0.00000 0.00003; energy -112022.828829
N1 0.00066 -0.00106 -0.00010
N2 -0.00039 -0.00079 0.00007
N3 0.02631 -0.00285 0.00036
N4 0.00078 0.00277 0.00042
N5 0.00083 -0.00094 -0.00006
N6 -0.00220 -0.00289 0.00044
N7 0.00212 0.00330 -0.00048
N8 -0.00066 0.00119 0.00010
N9 0.05452 0.00096 0.00268
N10 0.00088 0.00138 -0.00016
N11 0.00047 0.00049 -0.00016
N12 -0.00080 0.00117 0.00020
Se1 -0.00136 -0.00045 -0.00002
Se2 0.00008 0.00037 0.00003
Se3 0.00467 0.00016 -0.00038
Yb1 -0.00014 -0.00272 0.00000
Yb2 0.06294 0.00047 0.00005
Yb3 -0.00225 -0.00161 -0.00026
Yb4 -0.14706 0.00019 -0.00294
Pb1 -0.00023 -0.00039 0.00003
Pb2 -0.00243 0.00067 0.00020
Pb3 0.00324 0.00057 -0.00006

Yb4 moved by -0.01500 0.00000 -0.00003; energy -112022.828832
N1 0.00070 -0.00105 -0.00006
N2 -0.00039 -0.00079 0.00008
N3 -0.02638 -0.00286 0.00025
N4 -0.00006 0.00277 0.00043
N5 0.00083 -0.00094 -0.00006
N6 -0.00220 -0.00289 0.00044
N7 0.00212 0.00330 -0.00048
N8 -0.00066 0.00119 0.00010
N9 -0.05385 0.00098 0.00243
N10 -0.00105 0.00138 -0.00017
N11 0.00047 0.00049 -0.00016
N12 -0.00077 0.00119 0.00015
Se1 0.00143 -0.00046 -0.00001
Se2 0.00003 0.00037 0.00003
Se3 -0.00469 0.00015 -0.00038
Yb1 0.00009 -0.00272 0.00000
Yb2 -0.06368 0.00048 -0.00021
Yb3 0.00189 -0.00160 -0.00024
Yb4 0.14682 0.00017 -0.00232
Pb1 -0.00018 -0.00039 0.00003
Pb2 0.00255 0.00068 0.00020
Pb3 -0.00304 0.00054 -0.00007

Yb4 moved by 0.00000 0.01499 -0.00058; energy -112022.828755
N1 0.00066 -0.00107 -0.00008
N2 -0.00039 -0.00079 0.00008
N3 -0.00002 0.01216 -0.00152
N4 0.00036 0.00237 0.00043
N5 0.00084 -0.00094 -0.00006
N6 -0.00220 -0.00288 0.00044
N7 0.00212 0.00330 -0.00048
N8 -0.00066 0.00120 0.00010
N9 0.00030 0.02888 -0.00146
N10 -0.00008 0.00147 -0.00013
N11 0.00047 0.00049 -0.00016
N12 -0.00078 0.00115 0.00017
Se1 0.00005 -0.00392 -0.00013
Se2 0.00006 0.00036 0.00006
Se3 -0.00001 -0.00149 0.00027
Yb1 -0.00003 -0.00267 -0.00004
Yb2 -0.00040 0.10380 -0.00330
Yb3 -0.00018 -0.00141 -0.00037
Yb4 -0.00007 -0.15703 0.00679
Pb1 -0.00021 -0.00038 0.00003
Pb2 0.00006 0.01583 -0.00006
Pb3 0.00011 0.00157 -0.00060

Yb4 moved by 0.00000 -0.01499 0.00058; energy -112022.828744
N1 0.00068 -0.00102 -0.00008
N2 -0.00039 -0.00079 0.00008
N3 -0.00003 -0.01842 0.00151
N4 0.00035 0.00316 0.00051
N5 0.00084 -0.00094 -0.00006
N6 -0.00220 -0.00289 0.00044
N7 0.00212 0.00330 -0.00048
N8 -0.00066 0.00119 0.00010
N9 0.00034 -0.02710 0.00183
N10 -0.00008 0.00127 -0.00014
N11 0.00046 0.00049 -0.00016
N12 -0.00077 0.00120 0.00018
Se1 0.00001 0.00302 -0.00016
Se2 0.00006 0.00038 0.00007
Se3 0.00000 0.00186 0.00021
Yb1 -0.00002 -0.00270 -0.00005
Yb2 -0.00036 -0.10278 0.00461
Yb3 -0.00018 -0.00186 -0.00017
Yb4 -0.00015 0.15806 -0.00762
Pb1 -0.00021 -0.00041 0.00000
Pb2 0.00006 -0.01454 -0.00056
Pb3 0.00011 -0.00048 -0.00008

Yb4 moved by -0.00004 -0.00080 0.01498; energy -112022.828540
N1 0.00088 -0.00127 -0.00011
N2 -0.00069 -0.00109 0.00003
N3 -0.00017 -0.00107 0.06254
N4 0.00036 0.00257 -0.00011
N5 0.00083 -0.00092 -0.00006
N6 -0.00220 -0.00289 0.00044
N7 0.00212 0.00330 -0.00048
N8 -0.00065 0.00118 0.00009
N9 0.00013 0.00014 0.08709
N10 -0.00008 0.00126 -0.00314
N11 0.00076 0.00078 -0.00023
N12 -0.00098 0.00140 0.00013
Se1 0.00003 -0.00078 0.00197
Se2 0.00006 0.00035 -0.00114
Se3 -0.00009 0.00143 0.03841
Yb1 -0.00003 -0.00264 0.00072
Yb2 -0.00035 -0.01003 -0.02551
Yb3 -0.00019 -0.00151 0.00512
Yb4 0.00033 0.00887 -0.18524
Pb1 -0.00021 -0.00033 0.00226
Pb2 0.00005 0.00012 0.00573
Pb3 0.00008 0.00113 0.01147

Yb4 moved by 0.00004 0.00080 -0.01498; energy -112022.828534
N1 0.00046 -0.00081 -0.00005
N2 -0.00010 -0.00051 0.00013
N3 0.00012 -0.00471 -0.06265
N4 0.00036 0.00296 0.00095
N5 0.00084 -0.00095 -0.00005
N6 -0.00220 -0.00289 0.00044
N7 0.00212 0.00330 -0.00048
N8 -0.00067 0.00121 0.00010
N9 0.00050 0.00174 -0.08509
N10 -0.00009 0.00148 0.00281
N11 0.00018 0.00021 -0.00008
N12 -0.00057 0.00094 0.00022
Se1 0.00003 -0.00012 -0.00209
Se2 0.00005 0.00040 0.00124
Se3 0.00009 -0.00116 -0.03980
Yb1 -0.00002 -0.00275 -0.00070
Yb2 -0.00040 0.01069 0.02424
Yb3 -0.00017 -0.00174 -0.00564
Yb4 -0.00055 -0.00811 0.18636
Pb1 -0.00020 -0.00045 -0.00220
Pb2 0.00007 0.00127 -0.00600
Pb3 0.00013 0.00000 -0.01167

Pb1 moved by 0.01500 0.00000 0.00003; energy -112022.829776
N1 0.00068 -0.00105 -0.00008
N2 -0.00048 -0.00084 -0.00007
N3 -0.00001 -0.00287 0.00008
N4 -0.00044 0.00278 0.00037
N5 0.00084 -0.00094 -0.00006
N6 -0.00220 -0.00289 0.00044
N7 0.00212 0.00330 -0.00048
N8 -0.00066 0.00119 0.00009
N9 0.00034 0.00089 0.00010
N10 0.00749 0.00139 -0.00009
N11 0.00036 0.00046 -0.00002
N12 -0.00078 0.00118 0.00018
Se1 0.00003 -0.00045 -0.00001
Se2 0.01425 0.00071 0.00017
Se3 0.00005 0.00018 0.00008
Yb1 -0.00397 -0.00267 -0.00005
Yb2 -0.00038 0.00047 -0.00021
Yb3 0.00327 -0.00167 -0.00025
Yb4 -0.00013 0.00029 0.00002
Pb1 -0.02054 -0.00067 -0.00006
Pb2 0.00004 0.00066 0.00000
Pb3 0.00010 0.00056 -0.00016

Pb1 moved by -0.01500 0.00000 -0.00003; energy -112022.829782
N1 0.00068 -0.00105 -0.00008
N2 -0.00031 -0.00076 0.00023
N3 -0.00004 -0.00287 0.00008
N4 0.00116 0.00276 0.00037
N5 0.00083 -0.00094 -0.00006
N6 -0.00220 -0.00289 0.00044
N7 0.00212 0.00330 -0.00048
N8 -0.00066 0.00119 0.00010
N9 0.00030 0.00089 0.00010
N10 -0.00765 0.00136 -0.00013
N11 0.00058 0.00054 -0.00028
N12 -0.00078 0.00118 0.00018
Se1 0.00003 -0.00045 -0.00001
Se2 -0.01414 0.00044 0.00011
Se3 -0.00005 0.00018 0.00008
Yb1 0.00391 -0.00264 -0.00003
Yb2 -0.00037 0.00047 -0.00021
Yb3 -0.00363 -0.00167 -0.00025
Yb4 -0.00008 0.00029 0.00002
Pb1 0.02013 -0.00055 -0.00002
Pb2 0.00008 0.00066 0.00000
Pb3 0.00011 0.00056 -0.00016

Pb1 moved by 0.00000 0.01499 -0.00058; energy -112022.829696
N1 0.00067 -0.00105 -0.00008
N2 -0.00046 -0.00043 0.00031
N3 -0.00002 -0.00292 0.00002
N4 0.00036 0.00265 -0.00039
N5 0.00084 -0.00095 -0.00005
N6 -0.00220 -0.00289 0.00044
N7 0.00212 0.00330 -0.00048
N8 -0.00066 0.00119 0.00009
N9 0.00032 0.00088 0.00013
N10 -0.00006 0.01220 0.00155
N11 0.00055 0.00098 -0.00045
N12 -0.00078 0.00118 0.00018
Se1 0.00003 -0.00045 -0.00001
Se2 0.00007 -0.00277 -0.00036
Se3 0.00000 0.00022 0.00019
Yb1 -0.00002 0.01955 0.00144
Yb2 -0.00038 0.00048 -0.00021
Yb3 -0.00019 -0.00127 -0.00066
Yb4 -0.00011 0.00030 -0.00001
Pb1 -0.00026 -0.03131 -0.00156
Pb2 0.00006 0.00054 0.00007
Pb3 0.00011 0.00056 -0.00017

Pb1 moved by 0.00000 -0.01499 0.00058; energy -112022.829715
N1 0.00068 -0.00105 -0.00008
N2 -0.00036 -0.00120 -0.00018
N3 -0.00002 -0.00282 0.00012
N4 0.00036 0.00290 0.00100
N5 0.00083 -0.00093 -0.00007
N6 -0.00220 -0.00289 0.00044
N7 0.00212 0.00330 -0.00048
N8 -0.00066 0.00120 0.00010
N9 0.00032 0.00089 0.00008
N10 -0.00010 -0.00941 -0.00148
N11 0.00042 0.00004 0.00011
N12 -0.00078 0.00118 0.00018
Se1 0.00003 -0.00046 -0.00001
Se2 0.00005 0.00475 0.00042
Se3 0.00000 0.00015 0.00000
Yb1 -0.00004 -0.02478 -0.00010
Yb2 -0.00038 0.00047 -0.00020
Yb3 -0.00018 -0.00209 -0.00003
Yb4 -0.00011 0.00027 0.00004
Pb1 -0.00015 0.02916 0.00033
Pb2 0.00006 0.00077 -0.00006
Pb3 0.00011 0.00056 -0.00015

Pb1 moved by -0.00004 -0.00080 0.01498; energy -112022.829257
N1 0.00099 -0.00137 -0.00012
N2 0.00039 0.00089 0.00086
N3 -0.00002 -0.00298 -0.00252
N4 0.00035 0.00318 0.00286
N5 0.00090 -0.00102 -0.00011
N6 -0.00219 -0.00287 0.00043
N7 0.00211 0.00329 -0.00049
N8 -0.00072 0.00127 0.00004
N9 0.00032 0.00077 -0.00275
N10 -0.00019 0.00344 0.04746
N11 -0.00033 -0.00118 0.00091
N12 -0.00109 0.00149 0.00011
Se1 0.00003 -0.00051 -0.00131
Se2 0.00000 0.00140 0.01655
Se3 0.00000 0.00008 -0.00222
Yb1 -0.00004 -0.00393 0.01139
Yb2 -0.00038 0.00055 0.00177
Yb3 -0.00021 -0.00115 0.01205
Yb4 -0.00011 0.00038 0.00225
Pb1 0.00001 -0.00311 -0.09116
Pb2 0.00005 0.00073 0.00196
Pb3 0.00010 0.00065 0.00203

Pb1 moved by 0.00004 0.00080 -0.01498; energy -112022.829279
N1 0.00036 -0.00073 -0.00004
N2 -0.00123 -0.00255 -0.00075
N3 -0.00003 -0.00276 0.00267
N4 0.00036 0.00237 -0.00202
N5 0.00077 -0.00086 -0.00001
N6 -0.00221 -0.00290 0.00045
N7 0.00213 0.00331 -0.00047
N8 -0.00060 0.00111 0.00015
N9 0.00031 0.00100 0.00294
N10 0.00002 -0.00055 -0.04335
N11 0.00131 0.00223 -0.00127
N12 -0.00047 0.00086 0.00024
Se1 0.00003 -0.00040 0.00128
Se2 0.00011 -0.00076 -0.01631
Se3 -0.00001 0.00028 0.00237
Yb1 -0.00001 -0.00151 -0.01132
Yb2 -0.00037 0.00040 -0.00218
Yb3 -0.00015 -0.00217 -0.01238
Yb4 -0.00010 0.00019 -0.00221
Pb1 -0.00042 0.00237 0.08650
Pb2 0.00006 0.00058 -0.00197
Pb3 0.00011 0.00047 -0.00234

Pb2 moved by 0.01500 0.00000 0.00003; energy -112022.829778
N1 0.00067 -0.00105 -0.00008
N2 -0.00039 -0.00079 0.00007
N3 0.00725 -0.00287 0.00018
N4 -0.00132 0.00277 0.00043
N5 0.00084 -0.00094 -0.00006
N6 -0.00220 -0.00289 0.00044
N7 0.00212 0.00330 -0.00048
N8 -0.00066 0.00119 0.00010
N9 0.00024 0.00089 0.00005
N10 -0.00061 0.00136 -0.00013
N11 0.00047 0.00049 -0.00016
N12 -0.00078 0.00118 0.00018
Se1 -0.00026 -0.00045 0.00000
Se2 0.00018 0.00037 0.00007
Se3 0.01297 0.00017 0.00020
Yb1 -0.00203 -0.00266 0.00000
Yb2 0.00172 0.00048 -0.00015
Yb3 0.00493 -0.00167 -0.00034
Yb4 -0.00260 0.00028 0.00005
Pb1 -0.00022 -0.00039 0.00002
Pb2 -0.02054 0.00067 -0.00025
Pb3 0.00020 0.00056 -0.00016

Pb2 moved by -0.01500 0.00000 -0.00003; energy -112022.829776
N1 0.00068 -0.00105 -0.00008
N2 -0.00039 -0.00079 0.00008
N3 -0.00729 -0.00287 0.00014
N4 0.00203 0.00277 0.00044
N5 0.00084 -0.00094 -0.00006
N6 -0.00220 -0.00289 0.00044
N7 0.00212 0.00330 -0.00048
N8 -0.00066 0.00119 0.00010
N9 0.00040 0.00088 0.00005
N10 0.00045 0.00136 -0.00012
N11 0.00047 0.00049 -0.00016
N12 -0.00078 0.00118 0.00017
Se1 0.00032 -0.00045 0.00001
Se2 -0.00007 0.00037 0.00007
Se3 -0.01298 0.00018 0.00015
Yb1 0.00197 -0.00265 0.00000
Yb2 -0.00248 0.00047 -0.00016
Yb3 -0.00530 -0.00167 -0.00036
Yb4 0.00238 0.00028 0.00006
Pb1 -0.00019 -0.00039 0.00002
Pb2 0.02066 0.00067 -0.00017
Pb3 0.00001 0.00056 -0.00016

Pb2 moved by 0.00000 0.01499 -0.00058; energy -112022.829507
N1 0.00067 -0.00104 -0.00009
N2 -0.00039 -0.00079 0.00008
N3 -0.00002 0.00581 -0.00037
N4 0.00036 0.00731 0.00015
N5 0.00084 -0.00094 -0.00006
N6 -0.00220 -0.00289 0.00044
N7 0.00212 0.00330 -0.00048
N8 -0.00066 0.00119 0.00010
N9 0.00032 0.00089 0.00008
N10 -0.00008 0.00152 -0.00010
N11 0.00047 0.00049 -0.00016
N12 -0.00078 0.00118 0.00018
Se1 0.00003 -0.00103 -0.00003
Se2 0.00006 0.00023 0.00010
Se3 0.00000 0.02419 -0.00094
Yb1 -0.00003 -0.00301 0.00004
Yb2 -0.00038 0.00086 -0.00018
Yb3 -0.00018 0.00432 -0.00063
Yb4 -0.00012 0.01548 0.00048
Pb1 -0.00021 -0.00051 0.00001
Pb2 0.00007 -0.05729 0.00157
Pb3 0.00010 0.00073 -0.00020

Pb2 moved by 0.00000 -0.01499 0.00058; energy -112022.829487
N1 0.00068 -0.00106 -0.00007
N2 -0.00039 -0.00080 0.00007
N3 -0.00002 -0.01155 0.00067
N4 0.00036 -0.00176 0.00055
N5 0.00084 -0.00094 -0.00006
N6 -0.00220 -0.00289 0.00044
N7 0.00212 0.00330 -0.00048
N8 -0.00066 0.00119 0.00010
N9 0.00032 0.00087 -0.00003
N10 -0.00008 0.00121 -0.00006
N11 0.00047 0.00049 -0.00016
N12 -0.00079 0.00118 0.00017
Se1 0.00003 0.00012 0.00002
Se2 0.00006 0.00050 -0.00001
Se3 0.00000 -0.02386 0.00157
Yb1 -0.00003 -0.00230 0.00009
Yb2 -0.00038 0.00009 -0.00030
Yb3 -0.00018 -0.00769 -0.00054
Yb4 -0.00010 -0.01488 0.00044
Pb1 -0.00021 -0.00027 0.00003
Pb2 0.00005 0.05864 -0.00237
Pb3 0.00011 0.00039 -0.00009

Pb2 moved by -0.00004 -0.00080 0.01498; energy -112022.829357
N1 0.00100 -0.00139 -0.00012
N2 -0.00071 -0.00111 0.00001
N3 -0.00009 -0.00267 0.02955
N4 0.00035 0.00241 0.00271
N5 0.00083 -0.00093 -0.00006
N6 -0.00220 -0.00288 0.00044
N7 0.00211 0.00329 -0.00048
N8 -0.00065 0.00118 0.00009
N9 0.00032 0.00076 0.00100
N10 -0.00008 0.00134 -0.00183
N11 0.00078 0.00080 -0.00025
N12 -0.00111 0.00151 0.00011
Se1 0.00004 -0.00046 -0.00235
Se2 0.00007 0.00024 -0.00183
Se3 -0.00006 -0.00105 0.02713
Yb1 -0.00005 -0.00206 0.01181
Yb2 -0.00040 0.00065 0.01042
Yb3 -0.00017 -0.00270 -0.00996
Yb4 -0.00012 -0.00009 0.00591
Pb1 -0.00021 -0.00025 0.00200
Pb2 0.00022 0.00284 -0.07697
Pb3 0.00010 0.00056 0.00265

Pb2 moved by 0.00004 0.00080 -0.01498; energy -112022.829372
N1 0.00034 -0.00070 -0.00004
N2 -0.00008 -0.00048 0.00014
N3 0.00003 -0.00298 -0.02631
N4 0.00036 0.00314 -0.00234
N5 0.00084 -0.00095 -0.00005
N6 -0.00220 -0.00289 0.00044
N7 0.00212 0.00331 -0.00048
N8 -0.00067 0.00121 0.00010
N9 0.00032 0.00101 -0.00076
N10 -0.00009 0.00139 0.00152
N11 0.00016 0.00018 -0.00006
N12 -0.00045 0.00084 0.00025
Se1 0.00002 -0.00045 0.00230
Se2 0.00005 0.00050 0.00195
Se3 0.00006 0.00134 -0.02701
Yb1 0.00000 -0.00328 -0.01207
Yb2 -0.00035 0.00031 -0.01067
Yb3 -0.00019 -0.00058 0.00949
Yb4 -0.00010 0.00057 -0.00582
Pb1 -0.00020 -0.00054 -0.00194
Pb2 -0.00010 -0.00150 0.07431
Pb3 0.00011 0.00056 -0.00295

Pb3 moved by 0.01500 0.00000 0.00003; energy -112022.829777
N1 0.00058 -0.00097 0.00002
N2 -0.00039 -0.00079 0.00008
N3 -0.00038 -0.00288 0.00012
N4 0.00037 0.00277 0.00041
N5 0.00084 -0.00094 -0.00006
N6 -0.00220 -0.00289 0.00044
N7 0.00212 0.00330 -0.00048
N8 -0.00066 0.00119 0.00010
N9 0.00792 0.00089 0.00015
N10 -0.00006 0.00136 -0.00012
N11 0.00047 0.00049 -0.00016
N12 -0.00087 0.00124 0.00006
Se1 0.01434 -0.00054 -0.00009
Se2 0.00006 0.00037 0.00006
Se3 -0.00038 0.00018 0.00007
Yb1 -0.00003 -0.00266 -0.00001
Yb2 -0.00380 0.00049 -0.00018
Yb3 -0.00020 -0.00167 -0.00030
Yb4 0.00301 0.00028 -0.00003
Pb1 -0.00021 -0.00039 0.00003
Pb2 0.00016 0.00065 0.00000
Pb3 -0.02069 0.00050 -0.00012

Pb3 moved by -0.01500 0.00000 -0.00003; energy -112022.829774
N1 0.00076 -0.00111 -0.00018
N2 -0.00039 -0.00079 0.00008
N3 0.00033 -0.00286 0.00012
N4 0.00035 0.00277 0.00041
N5 0.00084 -0.00094 -0.00006
N6 -0.00220 -0.00289 0.00044
N7 0.00212 0.00330 -0.00048
N8 -0.00066 0.00119 0.00010
N9 -0.00729 0.00090 0.00012
N10 -0.00011 0.00136 -0.00012
N11 0.00047 0.00049 -0.00016
N12 -0.00069 0.00110 0.00029
Se1 -0.01428 -0.00020 -0.00017
Se2 0.00006 0.00037 0.00006
Se3 0.00038 0.00018 0.00007
Yb1 -0.00002 -0.00266 -0.00001
Yb2 0.00304 0.00046 -0.00016
Yb3 -0.00016 -0.00167 -0.00030
Yb4 -0.00323 0.00028 -0.00004
Pb1 -0.00020 -0.00039 0.00003
Pb2 -0.00004 0.00066 0.00000
Pb3 0.02090 0.00043 -0.00004

Pb3 moved by 0.00000 0.01499 -0.00058; energy -112022.829710
N1 0.00062 -0.00048 0.00009
N2 -0.00039 -0.00079 0.00008
N3 -0.00001 -0.00295 0.00057
N4 0.00036 0.00264 0.00043
N5 0.00084 -0.00094 -0.00006
N6 -0.00220 -0.00289 0.00045
N7 0.00211 0.00329 -0.00049
N8 -0.00066 0.00119 0.00010
N9 0.00029 0.01050 -0.00133
N10 -0.00008 0.00135 -0.00013
N11 0.00047 0.00049 -0.00016
N12 -0.00072 0.00164 0.00001
Se1 0.00002 -0.00023 0.00007
Se2 0.00006 0.00037 0.00006
Se3 0.00000 -0.00033 -0.00006
Yb1 -0.00003 -0.00264 -0.00001
Yb2 -0.00040 0.01987 -0.00185
Yb3 -0.00018 -0.00175 -0.00026
Yb4 -0.00010 0.00133 0.00025
Pb1 -0.00021 -0.00039 0.00003
Pb2 0.00006 0.00083 -0.00011
Pb3 0.00014 -0.03012 0.00232

Pb3 moved by 0.00000 -0.01499 0.00058; energy -112022.829696
N1 0.00069 -0.00158 -0.00023
N2 -0.00039 -0.00079 0.00008
N3 -0.00003 -0.00279 -0.00020
N4 0.00036 0.00290 0.00040
N5 0.00084 -0.00094 -0.00006
N6 -0.00220 -0.00288 0.00043
N7 0.00212 0.00331 -0.00047
N8 -0.00066 0.00119 0.00010
N9 0.00034 -0.00871 0.00129
N10 -0.00008 0.00137 -0.00011
N11 0.00047 0.00049 -0.00016
N12 -0.00080 0.00067 0.00037
Se1 0.00004 -0.00017 -0.00007
Se2 0.00006 0.00037 0.00007
Se3 0.00000 0.00069 0.00017
Yb1 -0.00003 -0.00267 -0.00001
Yb2 -0.00035 -0.01895 0.00013
Yb3 -0.00018 -0.00159 -0.00033
Yb4 -0.00012 -0.00076 -0.00011
Pb1 -0.00021 -0.00039 0.00002
Pb2 0.00006 0.00048 0.00008
Pb3 0.00007 0.03074 -0.00141

Pb3 moved by -0.00004 -0.00080 0.01498; energy -112022.829153
N1 -0.00049 0.00100 0.00098
N2 -0.00068 -0.00108 0.00003
N3 -0.00003 -0.00301 0.00145
N4 0.00036 0.00270 -0.00193
N5 0.00082 -0.00092 -0.00007
N6 -0.00228 -0.00299 0.00039
N7 0.00219 0.00340 -0.00054
N8 -0.00065 0.00117 0.00009
N9 0.00020 0.00173 0.05713
N10 -0.00008 0.00128 -0.00265
N11 0.00075 0.00078 -0.00023
N12 0.00038 -0.00088 0.00139
Se1 -0.00002 0.00004 0.01867
Se2 0.00007 0.00032 -0.00116
Se3 0.00000 0.00015 -0.00223
Yb1 -0.00003 -0.00258 0.00173
Yb2 -0.00040 -0.00031 0.01140
Yb3 -0.00019 -0.00159 0.00199
Yb4 -0.00013 0.00040 0.01146
Pb1 -0.00021 -0.00032 0.00220
Pb2 0.00005 0.00070 0.00280
Pb3 0.00033 -0.00001 -0.10288

Pb3 moved by 0.00004 0.00080 -0.01498; energy -112022.829131
N1 0.00177 -0.00301 -0.00109
N2 -0.00010 -0.00051 0.00013
N3 -0.00002 -0.00274 -0.00131
N4 0.00035 0.00285 0.00277
N5 0.00085 -0.00096 -0.00005
N6 -0.00213 -0.00279 0.00050
N7 0.00204 0.00321 -0.00042
N8 -0.00067 0.00122 0.00011
N9 0.00045 -0.00015 -0.06217
N10 -0.00009 0.00145 0.00242
N11 0.00019 0.00021 -0.00008
N12 -0.00187 0.00314 -0.00099
Se1 0.00008 -0.00089 -0.01875
Se2 0.00005 0.00041 0.00129
Se3 -0.00001 0.00022 0.00241
Yb1 -0.00002 -0.00273 -0.00175
Yb2 -0.00036 0.00140 -0.01193
Yb3 -0.00018 -0.00175 -0.00260
Yb4 -0.00008 0.00016 -0.01164
Pb1 -0.00020 -0.00047 -0.00217
Pb2 0.00006 0.00061 -0.00282
Pb3 -0.00013 0.00112 0.10814
```

The force constants are Φ(iα, jβ) = −ΔF(jβ)/Δu(iα), with the forces at rest taken off. In the first cell the force on N1 changes by -0.51200 eV/Å along its shift, so its spring that way is 0.51200/0.015 = 34.133 eV/Å² from this one sense. The two senses are averaged, and symmetry supplies the other atoms.

An exact Φ is symmetric, and each row sums to zero over the atoms, since moving the whole crystal costs nothing. The raw one is asymmetric by 0.01 eV/Å² in root mean square and 0.13 at most, and its sums miss zero by up to 0.001. Both faults were taken out. That repair, weighted by the masses and applied to a mode's eigenvector, measures the mode's noise, which is taken as no less than the root-mean-square asymmetry divided by the mode's mean mass, weighted by the squared displacements. For the lowest mode its size is 0.000177 eV/Å²/amu, which is worth 521.47 × √0.000177 = 6.9 cm⁻¹. A mode whose frequency is under its own noise can't be told from zero.

Each site's own block of Φ gives the springs that hold it when all other atoms stand still, and the frequencies at which it would rattle alone:

| Site | Atoms | Principal springs (eV/Å²) | Lone frequencies (cm⁻¹) |
| --- | --- | --- | --- |
| N1 | 1 | 0.18 0.37 148.60 | 59 85 1699 |
| N2 | 1 | 0.17 0.33 148.82 | 57 81 1700 |
| N3 | 1 | 6.40 7.94 10.95 | 352 393 461 |
| N4 | 1 | 5.76 7.90 9.34 | 334 392 426 |
| N5 | 1 | 0.18 0.29 149.84 | 58 75 1706 |
| N6 | 1 | 0.17 0.29 149.88 | 58 75 1706 |
| N7 | 1 | 0.17 0.29 149.88 | 58 75 1706 |
| N8 | 1 | 0.18 0.29 149.85 | 59 75 1706 |
| N9 | 1 | 7.45 8.24 12.63 | 380 400 495 |
| N10 | 1 | 8.09 9.65 11.26 | 396 433 468 |
| N11 | 1 | 0.17 0.34 148.81 | 57 81 1700 |
| N12 | 1 | 0.18 0.37 148.60 | 59 85 1698 |
| Se1 | 1 | 1.45 2.63 4.77 | 71 95 128 |
| Se2 | 1 | 0.83 2.40 4.52 | 54 91 125 |
| Se3 | 1 | 2.53 2.70 8.13 | 93 96 167 |
| Yb1 | 1 | 8.96 12.54 13.43 | 119 140 145 |
| Yb2 | 1 | 9.08 11.88 12.77 | 119 137 142 |
| Yb3 | 1 | 8.99 12.72 13.43 | 119 141 145 |
| Yb4 | 1 | 9.79 10.51 12.40 | 124 129 140 |
| Pb1 | 1 | 1.36 2.01 5.97 | 42 51 88 |
| Pb2 | 1 | 1.37 3.87 5.06 | 42 71 81 |
| Pb3 | 1 | 1.39 2.03 7.06 | 43 52 96 |

### The modes

Dividing Φ by the square roots of the two masses gives the dynamical matrix, whose eigenvalues are the squared frequencies. Three are the crystal's rigid translations, which leaves 63 optical modes. The matrix was first split by the point group's representations, so that each mode has a label however close two frequencies lie. By symmetry the optical modes are 63A, allowed in both Raman and infrared spectra.

For the highest mode the eigenvalue is 21.4010 eV/Å²/amu, and 521.47 × √21.4010 = 2412.4 cm⁻¹. These are transverse frequencies, without the field of a long polar wave. The number of atoms that take part is the inverse of the sum of the squares of their shares of the kinetic energy.

| Mode | cm⁻¹ | THz | Symmetry | Allowed in | Atoms taking part | Kinetic energy and motion |
| --- | --- | --- | --- | --- | --- | --- |
| 1 | 11.0 | 0.33 | A | Raman and infrared | 8.8 | Yb 42%, Pb 38% |
| 2 | 15.4 | 0.46 | A | Raman and infrared | 7.8 | N 94%; shifts N₂ groups |
| 3 | 18.4 | 0.55 | A | Raman and infrared | 8.3 | N 93%; shifts N₂ groups |
| 4 | 21.1 | 0.63 | A | Raman and infrared | 8.8 | Yb 40%, Pb 37% |
| 5 | 29.6 | 0.89 | A | Raman and infrared | 7.7 | N 91%; shifts N₂ groups |
| 6 | 31.6 | 0.95 | A | Raman and infrared | 7.7 | N 96%; shifts N₂ groups |
| 7 | 33.9 | 1.02 | A | Raman and infrared | 6.5 | N 94%; shifts N₂ groups |
| 8 | 35.7 | 1.07 | A | Raman and infrared | 2.4 | Pb 92% |
| 9 | 40.4 | 1.21 | A | Raman and infrared | 8.5 | Pb 41%, Yb 34% |
| 10 | 42.0 | 1.26 | A | Raman and infrared | 7.2 | N 99%; turns N₂ groups |
| 11 | 42.3 | 1.27 | A | Raman and infrared | 7.9 | N 96%; shifts N₂ groups |
| 12 | 43.0 | 1.29 | A | Raman and infrared | 2.5 | Pb 57%, Yb 39% |
| 13 | 46.0 | 1.38 | A | Raman and infrared | 1.9 | Se 66%, Pb 30% |
| 14 | 48.3 | 1.45 | A | Raman and infrared | 8.4 | N 93%; shifts N₂ groups |
| 15 | 49.0 | 1.47 | A | Raman and infrared | 4.5 | Pb 49%, Yb 45% |
| 16 | 50.7 | 1.52 | A | Raman and infrared | 3.2 | Pb 78%, Se 17% |
| 17 | 57.9 | 1.74 | A | Raman and infrared | 6.8 | N 100%; turns N₂ groups |
| 18 | 61.2 | 1.83 | A | Raman and infrared | 7.3 | N 99%; shifts N₂ groups |
| 19 | 61.6 | 1.85 | A | Raman and infrared | 2.2 | Se 67%, Pb 26% |
| 20 | 63.7 | 1.91 | A | Raman and infrared | 8.5 | N 92%; shifts N₂ groups |
| 21 | 64.3 | 1.93 | A | Raman and infrared | 7.0 | N 96%; turns N₂ groups |
| 22 | 70.3 | 2.11 | A | Raman and infrared | 5.0 | Yb 43%, Pb 29%, Se 16% |
| 23 | 70.5 | 2.11 | A | Raman and infrared | 8.6 | N 89%; shifts N₂ groups |
| 24 | 73.1 | 2.19 | A | Raman and infrared | 6.3 | N 100%; turns N₂ groups |
| 25 | 76.4 | 2.29 | A | Raman and infrared | 5.2 | Yb 51%, Se 25%, Pb 22% |
| 26 | 77.5 | 2.32 | A | Raman and infrared | 2.8 | Pb 76% |
| 27 | 81.7 | 2.45 | A | Raman and infrared | 7.3 | N 98%; turns N₂ groups |
| 28 | 85.1 | 2.55 | A | Raman and infrared | 6.7 | N 98%; turns N₂ groups |
| 29 | 85.3 | 2.56 | A | Raman and infrared | 6.8 | N 85%; shifts N₂ groups |
| 30 | 94.0 | 2.82 | A | Raman and infrared | 1.4 | Se 86% |
| 31 | 96.9 | 2.90 | A | Raman and infrared | 7.5 | N 92%; shifts N₂ groups |
| 32 | 97.2 | 2.91 | A | Raman and infrared | 4.2 | N 47%, Se 45% |
| 33 | 98.1 | 2.94 | A | Raman and infrared | 7.4 | N 53%, Se 39% |
| 34 | 98.8 | 2.96 | A | Raman and infrared | 1.8 | Se 88% |
| 35 | 100.2 | 3.00 | A | Raman and infrared | 4.6 | Pb 46%, Yb 35%, Se 15% |
| 36 | 101.1 | 3.03 | A | Raman and infrared | 8.0 | Yb 38%, Se 38%, Pb 19% |
| 37 | 102.3 | 3.07 | A | Raman and infrared | 8.8 | N 78%; turns N₂ groups |
| 38 | 102.4 | 3.07 | A | Raman and infrared | 2.9 | Se 54%, Pb 24%, N 22% |
| 39 | 107.8 | 3.23 | A | Raman and infrared | 5.9 | Pb 38%, Yb 37%, Se 23% |
| 40 | 124.6 | 3.74 | A | Raman and infrared | 3.3 | Yb 72% |
| 41 | 144.8 | 4.34 | A | Raman and infrared | 2.1 | Yb 99% |
| 42 | 148.0 | 4.44 | A | Raman and infrared | 2.1 | Yb 99% |
| 43 | 149.9 | 4.49 | A | Raman and infrared | 3.8 | Se 50%, Yb 49% |
| 44 | 151.7 | 4.55 | A | Raman and infrared | 3.4 | Yb 50%, Se 49% |
| 45 | 163.0 | 4.89 | A | Raman and infrared | 2.1 | Yb 98% |
| 46 | 168.6 | 5.05 | A | Raman and infrared | 2.0 | Yb 99% |
| 47 | 183.6 | 5.51 | A | Raman and infrared | 1.8 | Se 74%, Yb 24% |
| 48 | 300.7 | 9.02 | A | Raman and infrared | 1.8 | N 94%; stretches Yb–N |
| 49 | 320.4 | 9.61 | A | Raman and infrared | 2.0 | N 96%; stretches Yb–N |
| 50 | 376.1 | 11.27 | A | Raman and infrared | 3.8 | N 95%; stretches Yb–N |
| 51 | 382.0 | 11.45 | A | Raman and infrared | 3.6 | N 95%; stretches Yb–N |
| 52 | 408.1 | 12.23 | A | Raman and infrared | 1.7 | N 99%; stretches Yb–N |
| 53 | 413.9 | 12.41 | A | Raman and infrared | 1.9 | N 99%; stretches Yb–N |
| 54 | 422.6 | 12.67 | A | Raman and infrared | 2.0 | N 100%; stretches Yb–N |
| 55 | 428.9 | 12.86 | A | Raman and infrared | 1.6 | N 100%; stretches Yb–N |
| 56 | 443.1 | 13.29 | A | Raman and infrared | 1.8 | N 98%; stretches Pb–N |
| 57 | 456.4 | 13.68 | A | Raman and infrared | 1.6 | N 98%; stretches Yb–N |
| 58 | 496.8 | 14.89 | A | Raman and infrared | 2.0 | N 95%; stretches Pb–N and Yb–N |
| 59 | 528.2 | 15.84 | A | Raman and infrared | 2.1 | N 95%; stretches Pb–N and Yb–N |
| 60 | 2401.6 | 72.00 | A | Raman and infrared | 2.0 | N 100%; stretches N–N |
| 61 | 2403.4 | 72.05 | A | Raman and infrared | 2.0 | N 100%; stretches N–N |
| 62 | 2411.1 | 72.28 | A | Raman and infrared | 3.8 | N 100%; stretches N–N |
| 63 | 2412.4 | 72.32 | A | Raman and infrared | 3.8 | N 100%; stretches N–N |

The mode at 42 cm⁻¹ (A) can't be told from zero, as the noise in the force constants is worth up to 44 cm⁻¹ there.

The eigenvectors of the lowest and highest modes follow, weighted by mass and of unit length, with one partner of any degenerate set:

| Atom | 11 cm⁻¹ (A) | 15 cm⁻¹ (A) | 18 cm⁻¹ (A) | 2411 cm⁻¹ (A) | 2412 cm⁻¹ (A) |
| --- | --- | --- | --- | --- | --- |
| N1 | -0.043 -0.005 -0.006 | 0.054 -0.216 -0.002 | 0.290 -0.073 -0.006 | -0.014 0.026 -0.001 | -0.016 0.030 -0.001 |
| N2 | 0.090 0.002 -0.008 | -0.054 -0.306 0.014 | 0.251 0.072 0.018 | -0.022 -0.042 0.002 | 0.015 0.029 -0.001 |
| N3 | -0.082 0.000 0.000 | -0.003 0.025 -0.001 | -0.017 -0.003 0.000 | 0.000 0.000 0.000 | 0.000 0.000 0.000 |
| N4 | 0.106 0.000 0.000 | 0.005 0.023 -0.001 | -0.030 0.005 0.000 | 0.000 0.000 0.000 | 0.000 0.000 0.000 |
| N5 | 0.051 0.016 -0.024 | -0.028 -0.412 0.057 | 0.381 0.043 0.043 | 0.287 -0.472 0.015 | -0.227 0.373 -0.012 |
| N6 | 0.000 0.013 -0.026 | 0.028 -0.374 0.073 | 0.396 -0.053 -0.022 | 0.229 0.373 -0.013 | 0.289 0.472 -0.016 |
| N7 | 0.000 0.015 0.025 | 0.034 -0.382 -0.046 | 0.394 -0.050 0.028 | -0.229 -0.373 0.012 | -0.289 -0.472 0.016 |
| N8 | 0.052 0.018 0.023 | -0.027 -0.414 -0.028 | 0.378 0.039 -0.044 | -0.287 0.472 -0.015 | 0.227 -0.373 0.012 |
| N9 | -0.081 0.000 0.000 | -0.004 0.025 -0.001 | -0.017 -0.004 0.000 | 0.000 0.000 0.000 | 0.000 0.000 0.000 |
| N10 | 0.108 0.000 0.000 | 0.005 0.023 -0.001 | -0.030 0.005 0.000 | 0.000 0.000 0.000 | 0.000 0.000 0.000 |
| N11 | 0.090 0.003 0.008 | -0.050 -0.308 0.006 | 0.249 0.071 -0.022 | 0.022 0.042 -0.002 | -0.015 -0.029 0.001 |
| N12 | -0.043 -0.005 0.006 | 0.059 -0.213 0.019 | 0.290 -0.072 0.013 | 0.014 -0.026 0.001 | 0.016 -0.030 0.001 |
| Se1 | -0.198 0.000 0.000 | -0.006 0.062 -0.003 | -0.012 -0.003 0.000 | 0.000 0.000 0.000 | 0.000 0.000 0.000 |
| Se2 | 0.266 0.000 0.001 | 0.009 0.075 -0.001 | -0.045 -0.004 0.000 | 0.000 0.000 0.000 | 0.000 0.000 0.000 |
| Se3 | -0.137 -0.001 0.000 | -0.006 0.064 -0.002 | -0.052 -0.004 0.000 | 0.000 0.000 0.000 | 0.000 0.000 0.000 |
| Yb1 | 0.368 -0.002 0.001 | 0.017 0.079 -0.002 | -0.112 0.020 -0.001 | 0.000 0.000 0.000 | 0.000 0.000 0.000 |
| Yb2 | -0.292 -0.002 -0.001 | -0.013 0.087 -0.004 | -0.064 -0.016 0.000 | 0.000 0.000 0.000 | 0.000 0.000 0.000 |
| Yb3 | 0.342 -0.002 0.001 | 0.015 0.081 -0.003 | -0.109 0.020 -0.001 | 0.000 0.000 0.000 | 0.000 0.000 0.000 |
| Yb4 | -0.293 -0.002 -0.001 | -0.013 0.089 -0.003 | -0.063 -0.015 0.000 | 0.000 0.000 0.000 | 0.000 0.000 0.000 |
| Pb1 | 0.452 -0.003 0.001 | 0.026 0.052 -0.001 | -0.121 0.039 -0.002 | 0.000 0.000 0.000 | 0.000 0.000 0.000 |
| Pb2 | -0.245 -0.002 0.000 | -0.011 0.103 -0.004 | -0.099 -0.006 0.000 | 0.000 0.000 0.000 | 0.000 0.000 0.000 |
| Pb3 | -0.343 -0.003 -0.001 | -0.023 0.070 -0.003 | -0.055 -0.030 0.001 | 0.000 0.000 0.000 | 0.000 0.000 0.000 |

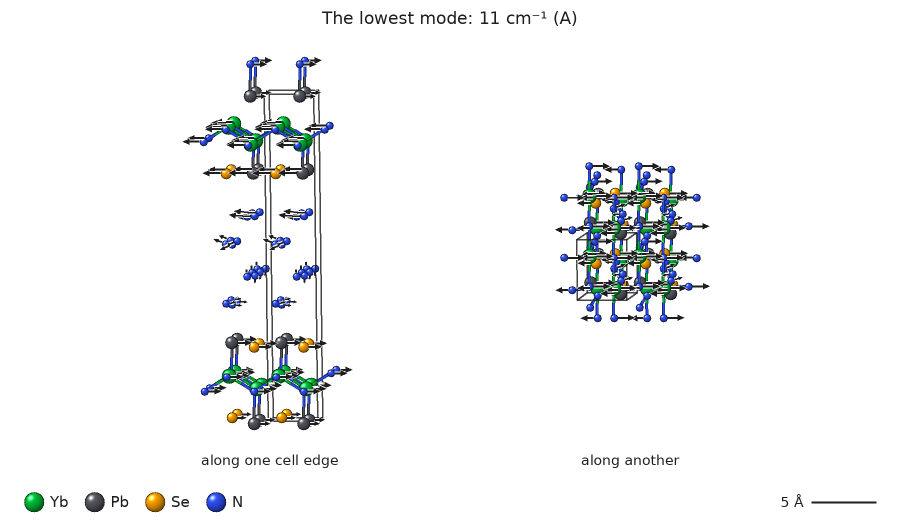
The lowest mode of polymorph S17 of Yb4Pb3Se3N12, at 11 cm⁻¹ (A). Its kinetic energy and motion: Yb 42%, Pb 38%. The arrows give the atoms' displacements, much enlarged and seen along two edges of the cell. Those under 15% of the largest are left out.

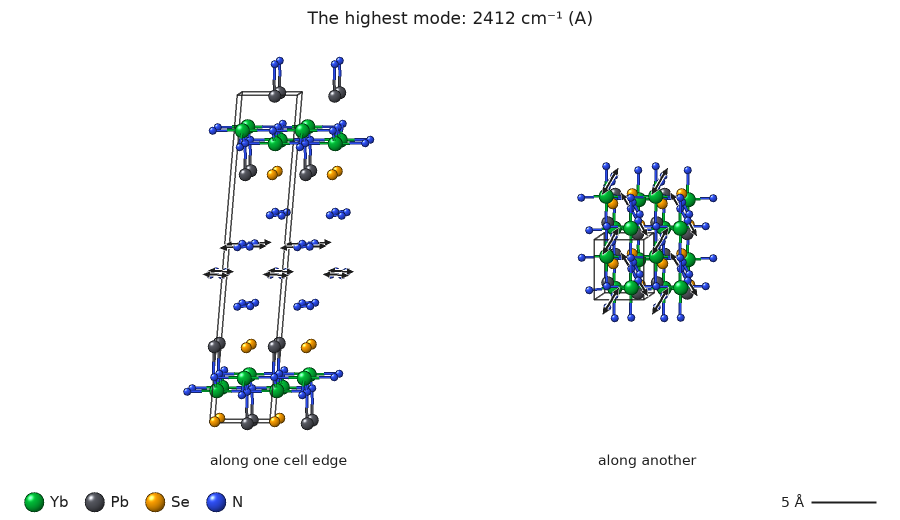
The highest mode of polymorph S17 of Yb4Pb3Se3N12, at 2412 cm⁻¹ (A). Its kinetic energy and motion: N 100%; stretches N–N. The arrows give the atoms' displacements, much enlarged and seen along two edges of the cell. Those under 15% of the largest are left out.

### Convergence and error bars

To test the settings, a mode was frozen in, by 0.03 Å for the atom that moves most, in both senses. The table has its normal coordinate Q in Å √amu, and the returned forces projected on it, in eV/(Å √amu). The frequency is 521.47 times the root of (F₋ − F₊)/2Q.

| Mode | k-mesh | Cutoff (eV) | Q | F₊ | F₋ | cm⁻¹ |
| --- | --- | --- | --- | --- | --- | --- |
| 46 cm⁻¹ (A) | 9×8×2 | 500 | 0.32818 | -0.002051 | 0.003301 | 47.09 |
| 46 cm⁻¹ (A) | 14×11×2 | 500 | 0.32818 | -0.002053 | 0.003299 | 47.09 |
| 46 cm⁻¹ (A) | 9×8×2 | 650 | 0.32818 | -0.002062 | 0.003315 | 47.20 |
| 2412 cm⁻¹ (A) | 9×8×2 | 500 | 0.20274 | -4.734904 | 4.142581 | 2439.99 |
| 2412 cm⁻¹ (A) | 14×11×2 | 500 | 0.20274 | -4.734903 | 4.142581 | 2439.99 |
| 2412 cm⁻¹ (A) | 9×8×2 | 650 | 0.20274 | -4.718564 | 4.133105 | 2436.44 |

So the mode at 46 cm⁻¹ (A) moves by 0.00 for the finer mesh, 0.11 for the higher cutoff, 1.09 for freezing the mode in place of single atoms and 0.59 for the noise in the force constants, which add in quadrature to ±1.3 cm⁻¹.

So the mode at 2412 cm⁻¹ (A) moves by 0.00 for the finer mesh, 3.55 for the higher cutoff, 27.60 for freezing the mode in place of single atoms and 0.46 for the noise in the force constants, which add in quadrature to ±27.9 cm⁻¹.

A frozen mode moves its atoms further than the force constants' step does, so in a stiff bond the change from freezing it is largely that longer step's anharmonicity, and overstates the error.

The error bars are numerical, and rounded up. They leave out the functional's own error, which is usually the larger, and all effects of temperature.

### Against the learned potential

The search for structures calculated the same modes in its learned interatomic potential, which is neither PET-MAD nor PET-OMat, and returned the frequencies in the last column.

| Place | DFT (cm⁻¹) | Potential (cm⁻¹) |
| --- | --- | --- |
| 1 | 11 | 10 |
| 2 | 15 | 12 |
| 3 | 18 | 15 |
| 4 | 21 | 15 |
| 5 | 30 | 21 |
| 6 | 32 | 26 |
| 7 | 34 | 28 |
| 8 | 36 | 29 |
| 9 | 40 | 30 |
| 10 | 42 | 36 |
| 11 | 42 | 36 |
| 12 | 43 | 39 |
| 13 | 46 | 40 |
| 14 | 48 | 43 |
| 15 | 49 | 44 |
| 16 | 51 | 48 |
| 17 | 58 | 49 |
| 18 | 61 | 51 |
| 19 | 62 | 52 |
| 20 | 64 | 54 |
| 21 | 64 | 55 |
| 22 | 70 | 58 |
| 23 | 71 | 59 |
| 24 | 73 | 61 |
| 25 | 76 | 71 |
| 26 | 78 | 72 |
| 27 | 82 | 74 |
| 28 | 85 | 79 |
| 29 | 85 | 80 |
| 30 | 94 | 83 |
| 31 | 97 | 87 |
| 32 | 97 | 89 |
| 33 | 98 | 90 |
| 34 | 99 | 95 |
| 35 | 100 | 97 |
| 36 | 101 | 100 |
| 37 | 102 | 100 |
| 38 | 102 | 102 |
| 39 | 108 | 109 |
| 40 | 125 | 125 |
| 41 | 145 | 146 |
| 42 | 148 | 148 |
| 43 | 150 | 151 |
| 44 | 152 | 155 |
| 45 | 163 | 162 |
| 46 | 169 | 168 |
| 47 | 184 | 184 |
| 48 | 301 | 311 |
| 49 | 320 | 335 |
| 50 | 376 | 375 |
| 51 | 382 | 386 |
| 52 | 408 | 397 |
| 53 | 414 | 420 |
| 54 | 423 | 423 |
| 55 | 429 | 430 |
| 56 | 443 | 433 |
| 57 | 456 | 454 |
| 58 | 497 | 493 |
| 59 | 528 | 517 |
| 60 | 2402 | 2356 |
| 61 | 2403 | 2357 |
| 62 | 2411 | 2358 |
| 63 | 2412 | 2359 |

Paired in order of frequency, the learned potential's 63 optical modes differ from DFT's by 14 cm⁻¹ in root mean square, and by 54 at most. Above 100 cm⁻¹ the potential is 0.4% lower at the median. Its lowest is 10 cm⁻¹ and its highest 2359. Each method is on its own relaxed cell.

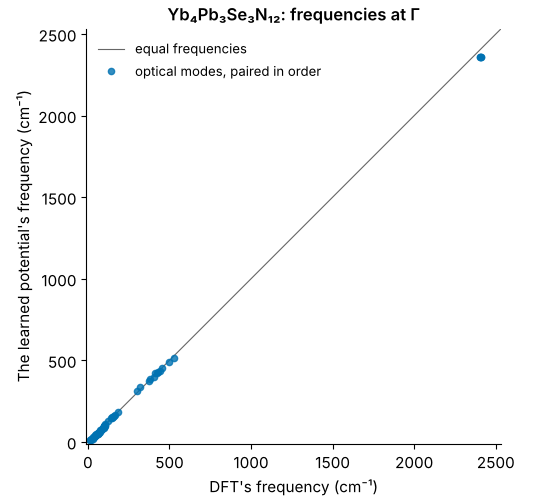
The optical frequencies at Γ of polymorph S17 of Yb4Pb3Se3N12, in the learned potential against DFT, paired in order of frequency and not by symmetry. An imaginary frequency is drawn as negative.


```
Our DFT code, r²SCAN+rVV10+U with spin, the search for a lower electronic state: 22 atoms (P1 at rest), 5×4×1 k-points, 500 eV, 172 s on one NVIDIA H100 GPU
Our DFT code, r²SCAN+rVV10+U with spin, a relaxation of the cell and the atoms: 22 atoms (P1 at rest), 9×8×2 k-points, 500 eV, 24.0 min on one NVIDIA H100 GPU
Our DFT code, r²SCAN+rVV10+U with spin, the forces and stress at rest: 22 atoms (P1 at rest), 9×8×2 k-points, 500 eV, 34 s on one NVIDIA H100 GPU
Our DFT code, r²SCAN+rVV10+U with spin, the forces of a displaced cell: 22 atoms (P1 at rest), 9×8×2 k-points, 500 eV, 33 s (median of 132 runs) on one NVIDIA H100 GPU
Our DFT code, r²SCAN+rVV10+U with spin, the forces of a frozen mode: 22 atoms (P1 at rest), 9×8×2 k-points, 500 eV, 33 s (median of 4 runs) on one NVIDIA H100 GPU
Our DFT code, r²SCAN+rVV10+U with spin, the forces of a frozen mode: 22 atoms (P1 at rest), 14×11×2 k-points, 500 eV, 63 s (median of 4 runs) on one NVIDIA H100 GPU
Our DFT code, r²SCAN+rVV10+U with spin, the forces of a frozen mode: 22 atoms (P1 at rest), 9×8×2 k-points, 650 eV, 57 s (median of 4 runs) on one NVIDIA H100 GPU
```

### Limits

Only Γ was calculated, so these modes say nothing of distortions that enlarge the cell. They are harmonic, at 0 K.

Further known sources of error: the size of the finite steps or strains.

## Permittivity and Born charges: polymorph S17 of Yb4Pb3Se3N12

### The electrons' response

A steady field polarises the electrons while the nuclei stay where they are. Density-functional perturbation theory gives that response, local fields included, here in HSE06 in our DFT code, starting from a mesh of 7×6×1 k-points. The cell is the one that was relaxed for the vibrations, in r²SCAN+rVV10 with a Hubbard U of 5.63 eV on Yb, and the axes are its Cartesian ones. The gap in this run is 0.76 eV. Our DFT code warns that this mesh is coarse for a field, which can put ε∞ off by several percent.

It printed the following, with the sites numbered from 0 in the order N1, N2, N3, N4, N5, N6, N7, N8, N9, N10, N11, N12, Se1, Se2, Se3, Yb1, Yb2, Yb3, Yb4, Pb1, Pb2, Pb3.

```
  ε∞ (high-frequency dielectric tensor):
        7.248934    -0.000640     0.007948
       -0.000611     8.257306    -0.200388
        0.007762    -0.200395     2.892038
  Born effective charges Z* (e; rows j = field, columns β = displacement):
    site 0:
        -0.00822    0.00678    0.03601
         0.00266   -0.01048    0.01021
         0.10620   -0.09181   -0.02109
    site 1:
        -0.00420    0.00027   -0.03382
        -0.00424   -0.01784    0.00637
        -0.09545   -0.07995   -0.02342
    site 2:
        -3.62045   -0.00005   -0.00362
        -0.00091   -4.26800    0.09246
        -0.00437    0.10710   -1.48830
    site 3:
        -4.59280    0.00182   -0.00549
         0.00036   -4.04703    0.09041
        -0.00662    0.11505   -1.24728
    site 4:
         0.00058    0.00426   -0.00016
         0.00488    0.00011   -0.00087
        -0.00222    0.00437   -0.00159
    site 5:
         0.00047   -0.00432   -0.00055
        -0.00507   -0.00017   -0.00201
        -0.00033   -0.00000   -0.00134
    site 6:
         0.00042   -0.00446    0.00077
        -0.00490    0.00038    0.00183
         0.00023   -0.00007   -0.00132
    site 7:
         0.00046    0.00446   -0.00003
         0.00490    0.00004    0.00076
         0.00236   -0.00476   -0.00148
    site 8:
        -3.65396   -0.00138   -0.00435
         0.00124   -4.21758    0.03265
        -0.00459    0.10494   -1.41814
    site 9:
        -3.46352    0.00039   -0.00530
        -0.00103   -3.95039    0.25357
        -0.00436    0.10612   -1.25872
    site 10:
        -0.01154   -0.00729    0.03349
         0.00650   -0.00029   -0.00738
         0.09408    0.07954   -0.02966
    site 11:
        -0.00495   -0.00050   -0.03640
        -0.00485   -0.00863   -0.01145
        -0.10648    0.09040   -0.02845
    site 12:
        -4.52352    0.00044   -0.00751
         0.00091   -5.41839    0.23514
        -0.00739    0.17973   -0.67122
    site 13:
        -4.68029   -0.00019   -0.00643
        -0.00189   -5.79720    0.06090
        -0.00654    0.19810   -0.63154
    site 14:
        -4.01121   -0.00018   -0.00633
         0.00014   -4.33202    0.14070
        -0.00663    0.13599   -0.76749
    site 15:
         4.97907    0.00130    0.00644
        -0.00012    3.43898   -0.05453
         0.00778   -0.08946    0.88918
    site 16:
         4.58869    0.00031    0.00681
         0.00130    3.78763   -0.11078
         0.00718   -0.10681    1.02644
    site 17:
         3.17690   -0.00076    0.00467
         0.00041    4.42069   -0.17483
         0.00441   -0.14082    1.04165
    site 18:
         4.39521    0.00011    0.00606
        -0.00028    4.09541   -0.08547
         0.00672   -0.10751    1.13730
    site 19:
         3.81208   -0.00008    0.00615
        -0.00508    6.06537   -0.17260
         0.00551   -0.19238    1.08552
    site 20:
         3.90761    0.00008    0.00439
        -0.00006    4.44252   -0.12989
         0.00533   -0.12941    1.29868
    site 21:
         3.71316   -0.00101    0.00520
         0.00513    5.81689   -0.17518
         0.00519   -0.17836    1.11229
  Z* charge neutrality: 1.010e-4 e pre-enforcement
```

The principal values of the electronic permittivity ε∞ are 2.885, 7.249 and 8.265, with a mean of 6.133. Their square roots, 1.698, 2.692 and 2.875, are the refractive indices well below the gap and above the vibrations.

The log of the vibrations tells of the spins and the U.

With spin, this code has no perturbation theory for an electric field in r²SCAN, so that is in the hybrid HSE06, without a U, on the same structure and in the same spin order.

### Born charges

A Born charge Z*(αβ) is the dipole along α that appears for each Å that the atom moves along β, which is also the force along β in a field along α. The charges have to sum to zero over the cell. Our DFT code's raw ones missed that by 0.0001 e, which it took off itself. The printed tensors come to the following in e, for one atom of each site:

| Site | Atoms | Mean | Principal values of the symmetric part |
| --- | --- | --- | --- |
| N1 | 1 | -0.013 | -0.10 -0.01 0.07 |
| N2 | 1 | -0.015 | -0.09 -0.01 0.06 |
| N3 | 1 | -3.126 | -4.27 -3.62 -1.48 |
| N4 | 1 | -3.296 | -4.59 -4.05 -1.24 |
| N5 | 1 | 0.000 | -0.01 0.00 0.00 |
| N6 | 1 | 0.000 | 0.00 0.00 0.00 |
| N7 | 1 | 0.000 | 0.00 0.00 0.01 |
| N8 | 1 | 0.000 | -0.01 0.00 0.00 |
| N9 | 1 | -3.097 | -4.22 -3.65 -1.42 |
| N10 | 1 | -2.891 | -3.96 -3.46 -1.25 |
| N11 | 1 | -0.014 | -0.09 0.00 0.05 |
| N12 | 1 | -0.014 | -0.10 -0.01 0.07 |
| Se1 | 1 | -3.538 | -5.43 -4.52 -0.66 |
| Se2 | 1 | -3.703 | -5.80 -4.68 -0.63 |
| Se3 | 1 | -3.037 | -4.34 -4.01 -0.76 |
| Yb1 | 1 | 3.102 | 0.89 3.44 4.98 |
| Yb2 | 1 | 3.134 | 1.02 3.79 4.59 |
| Yb3 | 1 | 2.880 | 1.03 3.18 4.43 |
| Yb4 | 1 | 3.209 | 1.13 4.10 4.40 |
| Pb1 | 1 | 3.654 | 1.08 3.81 6.07 |
| Pb2 | 1 | 3.216 | 1.29 3.91 4.45 |
| Pb3 | 1 | 3.547 | 1.11 3.71 5.82 |

The mean Born charges are -1.04 on N (nominally -3), -3.43 on Se (nominally +4), +3.08 on Yb (nominally +3) and +3.47 on Pb (nominally +4). A Born charge differs from the ion's own charge because electrons shift along the bonds as their lengths change. The nominal charges are only those assumed for the formula, and needn't be the ions' own.

### The lattice's part

In a slow field the ions move too, along the modes that were calculated for the vibrations at Γ. A mode with the mass-weighted eigenvector e has the dipole p(α) = Σ Z*(αβ) e(β)/√m, summed over the atoms, and adds 4π(e²/4πε₀) p(α) p(β)/(V ω²) to the permittivity, where e²/4πε₀ = 14.400 eV Å.

For the mode that adds most, at 46 cm⁻¹ (A), |p|² is 0.66849 e²/amu, ω² is 0.00778 eV/Å²/amu and V is 466.03 Å³. So it adds 4π × 14.400 × 0.66849/(466.03 × 0.00778) = 33.354 to the trace, or 11.118 to the mean. All the real modes that carry a dipole follow.

| cm⁻¹ | Symmetry | Dipole p (e/√amu) | Δε xx | yy | zz | yz | xz | xy | Mean |
| --- | --- | --- | --- | --- | --- | --- | --- | --- | --- |
| 11.0 | A | -0.0625 -0.0033 0.0000 | 3.378 | 0.010 | 0.000 | 0.000 | 0.000 | 0.180 | 1.129 |
| 15.4 | A | -0.0033 -0.0395 0.0014 | 0.005 | 0.692 | 0.001 | -0.025 | -0.002 | 0.057 | 0.233 |
| 18.4 | A | -0.0364 0.0096 -0.0007 | 0.414 | 0.029 | 0.000 | -0.002 | 0.007 | -0.110 | 0.148 |
| 21.1 | A | 0.0050 0.0052 -0.0003 | 0.006 | 0.006 | 0.000 | 0.000 | 0.000 | 0.006 | 0.004 |
| 29.6 | A | 0.0096 0.0218 -0.0010 | 0.011 | 0.057 | 0.000 | -0.003 | -0.001 | 0.025 | 0.023 |
| 31.6 | A | 0.0107 -0.0030 0.0002 | 0.012 | 0.001 | 0.000 | 0.000 | 0.000 | -0.003 | 0.004 |
| 33.9 | A | 0.0007 0.0060 0.0126 | 0.000 | 0.003 | 0.015 | 0.007 | 0.001 | 0.000 | 0.006 |
| 35.7 | A | 0.0265 -0.0038 0.0002 | 0.058 | 0.001 | 0.000 | 0.000 | 0.000 | -0.008 | 0.020 |
| 40.4 | A | 0.0003 -0.0357 -0.0128 | 0.000 | 0.082 | 0.011 | 0.030 | 0.000 | -0.001 | 0.031 |
| 42.3 | A | -0.0061 -0.1390 0.0064 | 0.002 | 1.141 | 0.002 | -0.052 | -0.002 | 0.050 | 0.382 |
| 43.0 | A | -0.1335 0.0749 -0.0033 | 1.019 | 0.321 | 0.001 | -0.014 | 0.025 | -0.572 | 0.447 |
| 46.0 | A | -0.0106 -0.8169 0.0322 | 0.006 | 33.296 | 0.052 | -1.314 | -0.017 | 0.433 | 11.118 |
| 48.3 | A | 0.0761 0.0263 -0.0021 | 0.262 | 0.031 | 0.000 | -0.002 | -0.007 | 0.090 | 0.098 |
| 49.0 | A | -0.1691 -0.0049 -0.0004 | 1.260 | 0.001 | 0.000 | 0.000 | 0.003 | 0.037 | 0.420 |
| 50.7 | A | 0.0055 -0.2600 0.0095 | 0.001 | 2.771 | 0.004 | -0.102 | 0.002 | -0.059 | 0.925 |
| 57.9 | A | -0.0082 -0.0033 -0.0219 | 0.002 | 0.000 | 0.015 | 0.002 | 0.006 | 0.001 | 0.006 |
| 61.2 | A | 0.0515 0.0408 -0.0035 | 0.075 | 0.047 | 0.000 | -0.004 | -0.005 | 0.059 | 0.041 |
| 61.6 | A | -0.0003 -0.7361 0.0262 | 0.000 | 15.056 | 0.019 | -0.536 | 0.000 | 0.006 | 5.025 |
| 63.7 | A | -0.0019 0.0289 0.0069 | 0.000 | 0.022 | 0.001 | 0.005 | 0.000 | -0.001 | 0.008 |
| 64.3 | A | -0.0130 0.1535 -0.0088 | 0.004 | 0.602 | 0.002 | -0.034 | 0.003 | -0.051 | 0.203 |
| 70.3 | A | 0.0025 0.0801 -0.0012 | 0.000 | 0.137 | 0.000 | -0.002 | 0.000 | 0.004 | 0.046 |
| 70.5 | A | -0.0101 -0.0349 0.0007 | 0.002 | 0.026 | 0.000 | -0.001 | 0.000 | 0.008 | 0.009 |
| 73.1 | A | 0.0002 -0.0010 -0.0017 | 0.000 | 0.000 | 0.000 | 0.000 | 0.000 | 0.000 | 0.000 |
| 76.4 | A | -0.0013 0.3958 -0.0034 | 0.000 | 2.836 | 0.000 | -0.024 | 0.000 | -0.010 | 0.945 |
| 77.5 | A | 0.0011 -0.0983 0.0446 | 0.000 | 0.170 | 0.035 | -0.077 | 0.001 | -0.002 | 0.068 |
| 81.7 | A | 0.0132 0.0011 0.0142 | 0.003 | 0.000 | 0.003 | 0.000 | 0.003 | 0.000 | 0.002 |
| 85.1 | A | -0.0908 0.0154 -0.0023 | 0.120 | 0.003 | 0.000 | -0.001 | 0.003 | -0.020 | 0.041 |
| 85.3 | A | -0.0258 0.0017 0.0127 | 0.010 | 0.000 | 0.002 | 0.000 | -0.005 | -0.001 | 0.004 |
| 94.0 | A | 0.5241 -0.0022 0.0007 | 3.281 | 0.000 | 0.000 | 0.000 | 0.004 | -0.014 | 1.094 |
| 96.9 | A | 0.1493 -0.0055 -0.0038 | 0.251 | 0.000 | 0.000 | 0.000 | -0.006 | -0.009 | 0.084 |
| 97.2 | A | 0.5876 -0.0194 0.0022 | 3.857 | 0.004 | 0.000 | 0.000 | 0.015 | -0.128 | 1.287 |
| 98.1 | A | 0.6248 0.0274 0.0012 | 4.286 | 0.008 | 0.000 | 0.000 | 0.008 | 0.188 | 1.431 |
| 98.8 | A | -0.3816 0.0085 -0.0004 | 1.575 | 0.001 | 0.000 | 0.000 | 0.002 | -0.035 | 0.525 |
| 100.2 | A | -0.0036 -0.0124 0.0615 | 0.000 | 0.002 | 0.040 | -0.008 | -0.002 | 0.000 | 0.014 |
| 101.1 | A | -0.0016 0.0704 -0.0988 | 0.000 | 0.051 | 0.101 | -0.072 | 0.002 | -0.001 | 0.051 |
| 102.3 | A | 0.0206 0.2917 -0.0018 | 0.004 | 0.858 | 0.000 | -0.005 | 0.000 | 0.061 | 0.287 |
| 102.4 | A | 0.0114 -0.5388 0.0142 | 0.001 | 2.921 | 0.002 | -0.077 | 0.002 | -0.062 | 0.975 |
| 107.8 | A | 0.0004 -0.0108 -0.0640 | 0.000 | 0.001 | 0.037 | 0.006 | 0.000 | 0.000 | 0.013 |
| 124.6 | A | 0.0002 0.0030 0.0285 | 0.000 | 0.000 | 0.006 | 0.001 | 0.000 | 0.000 | 0.002 |
| 144.8 | A | 0.0124 -0.0001 0.0000 | 0.001 | 0.000 | 0.000 | 0.000 | 0.000 | 0.000 | 0.000 |
| 148.0 | A | -0.1439 0.0000 -0.0002 | 0.100 | 0.000 | 0.000 | 0.000 | 0.000 | 0.000 | 0.033 |
| 149.9 | A | 0.0000 -0.0010 -0.0714 | 0.000 | 0.000 | 0.024 | 0.000 | 0.000 | 0.000 | 0.008 |
| 151.7 | A | -0.0002 0.0086 -0.0236 | 0.000 | 0.000 | 0.003 | -0.001 | 0.000 | 0.000 | 0.001 |
| 163.0 | A | -0.0001 0.1644 -0.0092 | 0.000 | 0.107 | 0.000 | -0.006 | 0.000 | 0.000 | 0.036 |
| 168.6 | A | 0.0001 0.0370 -0.0002 | 0.000 | 0.005 | 0.000 | 0.000 | 0.000 | 0.000 | 0.002 |
| 183.6 | A | 0.0001 -0.0018 -0.0743 | 0.000 | 0.000 | 0.017 | 0.000 | 0.000 | 0.000 | 0.006 |
| 300.7 | A | 0.0001 -1.5914 0.0688 | 0.000 | 2.957 | 0.006 | -0.128 | 0.000 | 0.000 | 0.987 |
| 320.4 | A | -0.0008 1.4283 -0.0480 | 0.000 | 2.098 | 0.002 | -0.071 | 0.000 | -0.001 | 0.700 |
| 376.1 | A | -0.0436 -0.0002 -0.0003 | 0.001 | 0.000 | 0.000 | 0.000 | 0.000 | 0.000 | 0.000 |
| 382.0 | A | 2.0709 0.0005 0.0040 | 3.103 | 0.000 | 0.000 | 0.000 | 0.006 | 0.001 | 1.034 |
| 408.1 | A | 0.0015 0.0416 0.1342 | 0.000 | 0.001 | 0.011 | 0.004 | 0.000 | 0.000 | 0.004 |
| 413.9 | A | -0.0023 -0.2498 0.0099 | 0.000 | 0.038 | 0.000 | -0.002 | 0.000 | 0.000 | 0.013 |
| 422.6 | A | 0.0834 -0.0009 0.0001 | 0.004 | 0.000 | 0.000 | 0.000 | 0.000 | 0.000 | 0.001 |
| 428.9 | A | -0.0019 0.3647 -0.0111 | 0.000 | 0.076 | 0.000 | -0.002 | 0.000 | 0.000 | 0.025 |
| 443.1 | A | 0.0007 0.0137 -0.1273 | 0.000 | 0.000 | 0.009 | -0.001 | 0.000 | 0.000 | 0.003 |
| 456.4 | A | 0.2635 0.0002 0.0007 | 0.035 | 0.000 | 0.000 | 0.000 | 0.000 | 0.000 | 0.012 |
| 496.8 | A | 0.0012 -0.0092 -0.5863 | 0.000 | 0.000 | 0.147 | 0.002 | 0.000 | 0.000 | 0.049 |
| 528.2 | A | 0.0008 -0.0230 -0.4173 | 0.000 | 0.000 | 0.066 | 0.004 | 0.000 | 0.000 | 0.022 |
| 2401.6 | A | 0.0011 -0.0012 -0.0500 | 0.000 | 0.000 | 0.000 | 0.000 | 0.000 | 0.000 | 0.000 |
| 2403.4 | A | 0.0023 -0.0039 -0.0422 | 0.000 | 0.000 | 0.000 | 0.000 | 0.000 | 0.000 | 0.000 |
| 2411.1 | A | -0.0001 0.0001 -0.0007 | 0.000 | 0.000 | 0.000 | 0.000 | 0.000 | 0.000 | 0.000 |
| 2412.4 | A | 0.0002 -0.0003 -0.0032 | 0.000 | 0.000 | 0.000 | 0.000 | 0.000 | 0.000 | 0.000 |

The mode at 42 cm⁻¹ (A) can't be told from zero, as the noise in the force constants is worth up to 44 cm⁻¹ there.

Since a mode that carries a dipole isn't safely real, the harmonic static permittivity isn't defined. ε∞ and the real modes alone give a mean of 36.22.

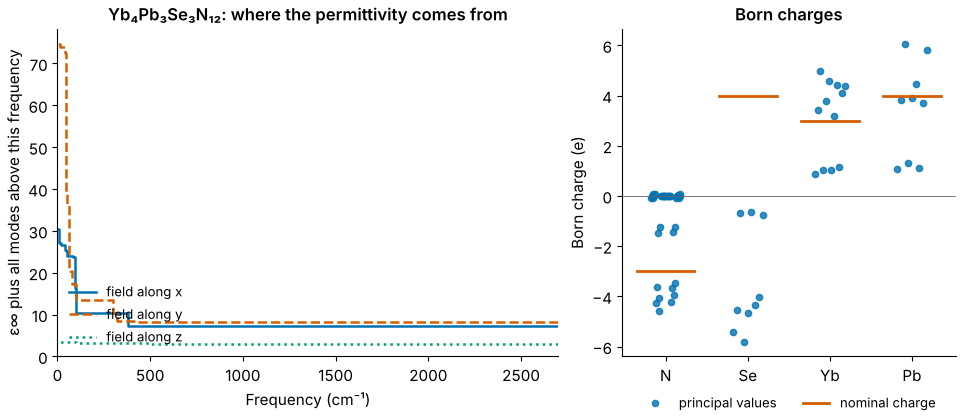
Left: the diagonal entries of the permittivity of polymorph S17 of Yb4Pb3Se3N12, as ε∞ plus what each real polar mode adds, summed from the highest mode down. Modes that aren't safely real are left out, so they don't reach a static value. Right: the three principal values of the Born charge of each site, by element.

### Longitudinal modes

A long longitudinal wave of polarisation carries its own field, which stiffens it. For a wave along the unit vector q, the dynamical matrix gains 4π(e²/4πε₀) (q·p)(q·p)′/(V q·ε∞·q) between any two polar modes. The table has the polar modes' frequencies in cm⁻¹, in order, without that field and for waves along each axis. A row needn't be one mode throughout, since the field mixes them.

| No field | q along x | q along y | q along z |
| --- | --- | --- | --- |
| 11.0 | 11.7 | 11.0 | 11.0 |
| 15.4 | 15.4 | 15.5 | 15.4 |
| 18.4 | 18.5 | 18.4 | 18.4 |
| 21.1 | 21.1 | 21.1 | 21.1 |
| 29.6 | 29.6 | 29.6 | 29.6 |
| 31.6 | 31.6 | 31.6 | 31.6 |
| 33.9 | 33.9 | 33.9 | 33.9 |
| 35.7 | 35.8 | 35.7 | 35.7 |
| 40.4 | 40.4 | 40.4 | 40.5 |
| 42.0 | 42.0 | 42.0 | 42.0 |
| 42.3 | 42.3 | 42.4 | 42.3 |
| 43.0 | 43.6 | 43.0 | 43.0 |
| 46.0 | 46.0 | 48.3 | 46.3 |
| 48.3 | 48.4 | 48.9 | 48.3 |
| 49.0 | 50.3 | 50.1 | 49.0 |
| 50.7 | 50.7 | 54.8 | 50.8 |
| 57.9 | 57.9 | 57.9 | 58.0 |
| 61.2 | 61.2 | 61.2 | 61.2 |
| 61.6 | 61.6 | 63.7 | 61.8 |
| 63.7 | 63.7 | 64.2 | 63.7 |
| 64.3 | 64.3 | 70.2 | 64.3 |
| 70.3 | 70.3 | 70.5 | 70.3 |
| 70.5 | 70.5 | 73.1 | 70.5 |
| 73.1 | 73.1 | 73.6 | 73.1 |
| 76.4 | 76.4 | 77.5 | 76.4 |
| 77.5 | 77.5 | 81.7 | 77.9 |
| 81.7 | 81.7 | 85.1 | 81.8 |
| 85.1 | 85.2 | 85.3 | 85.1 |
| 85.3 | 85.3 | 91.6 | 85.3 |
| 94.0 | 94.9 | 94.0 | 94.0 |
| 96.9 | 96.9 | 96.9 | 96.9 |
| 97.2 | 97.6 | 97.2 | 97.2 |
| 98.1 | 98.6 | 98.1 | 98.1 |
| 98.8 | 100.2 | 98.8 | 98.8 |
| 100.2 | 101.1 | 100.2 | 100.4 |
| 101.1 | 102.3 | 101.1 | 102.3 |
| 102.3 | 102.4 | 102.4 | 102.4 |
| 102.4 | 107.8 | 107.8 | 103.0 |
| 107.8 | 124.6 | 124.6 | 108.7 |
| 124.6 | 141.7 | 137.3 | 124.8 |
| 144.8 | 144.8 | 144.8 | 144.8 |
| 148.0 | 149.9 | 148.0 | 148.0 |
| 149.9 | 151.7 | 149.9 | 150.5 |
| 151.7 | 152.5 | 151.7 | 151.8 |
| 163.0 | 163.0 | 164.4 | 163.0 |
| 168.6 | 168.6 | 168.7 | 168.6 |
| 183.6 | 183.6 | 183.6 | 184.2 |
| 300.7 | 300.7 | 311.0 | 301.0 |
| 320.4 | 320.4 | 376.1 | 320.6 |
| 376.1 | 376.1 | 382.0 | 376.1 |
| 382.0 | 408.1 | 396.6 | 382.0 |
| 408.1 | 413.9 | 408.2 | 408.7 |
| 413.9 | 422.5 | 417.4 | 413.9 |
| 422.6 | 428.9 | 422.6 | 422.6 |
| 428.9 | 443.1 | 438.0 | 428.9 |
| 443.1 | 450.6 | 443.2 | 443.7 |
| 456.4 | 470.2 | 456.4 | 456.4 |
| 496.8 | 496.8 | 496.8 | 506.7 |
| 528.2 | 528.2 | 528.2 | 537.0 |
| 2401.6 | 2401.6 | 2401.6 | 2401.6 |
| 2403.4 | 2403.4 | 2403.4 | 2403.4 |
| 2411.1 | 2411.1 | 2411.1 | 2411.1 |
| 2412.4 | 2412.4 | 2412.4 | 2412.4 |

Over all directions the highest polar vibration reaches 2412 cm⁻¹, against 2412 without the field.

### Error bars

The response was calculated again on the same structure on a mesh of 5×4×1, to see how much rests on the k-points. That run printed:

```
  ε∞ (high-frequency dielectric tensor):
        7.041208    -0.000692     0.007541
       -0.000659     7.879921    -0.185739
        0.007329    -0.185743     2.890455
  Born effective charges Z* (e; rows j = field, columns β = displacement):
    site 0:
        -0.00831    0.00669    0.03584
         0.00268   -0.01107    0.01063
         0.10643   -0.09320   -0.02129
    site 1:
        -0.00441    0.00040   -0.03370
        -0.00420   -0.01818    0.00649
        -0.09639   -0.08327   -0.02341
    site 2:
        -3.63941   -0.00004   -0.00364
        -0.00089   -4.26675    0.09366
        -0.00440    0.10681   -1.49197
    site 3:
        -4.62112    0.00200   -0.00552
         0.00028   -4.04913    0.08916
        -0.00667    0.11449   -1.25378
    site 4:
         0.00056    0.00426   -0.00018
         0.00487    0.00010   -0.00083
        -0.00229    0.00450   -0.00160
    site 5:
         0.00045   -0.00432   -0.00057
        -0.00507   -0.00018   -0.00206
        -0.00041   -0.00014   -0.00132
    site 6:
         0.00040   -0.00445    0.00079
        -0.00490    0.00037    0.00188
         0.00031    0.00007   -0.00132
    site 7:
         0.00044    0.00446   -0.00000
         0.00491    0.00002    0.00073
         0.00243   -0.00489   -0.00147
    site 8:
        -3.66281   -0.00140   -0.00436
         0.00121   -4.21108    0.03467
        -0.00460    0.10474   -1.41904
    site 9:
        -3.47177    0.00028   -0.00544
        -0.00101   -3.95419    0.24901
        -0.00437    0.10543   -1.25865
    site 10:
        -0.01187   -0.00727    0.03332
         0.00661   -0.00073   -0.00763
         0.09503    0.08290   -0.03000
    site 11:
        -0.00507   -0.00055   -0.03623
        -0.00505   -0.00866   -0.01177
        -0.10669    0.09180   -0.02867
    site 12:
        -4.52900    0.00058   -0.00753
         0.00094   -5.40327    0.23283
        -0.00741    0.17922   -0.67441
    site 13:
        -4.69190   -0.00048   -0.00636
        -0.00184   -5.77107    0.06598
        -0.00658    0.19705   -0.63444
    site 14:
        -4.01643   -0.00020   -0.00629
         0.00011   -4.31698    0.14027
        -0.00662    0.13552   -0.77553
    site 15:
         5.00905    0.00143    0.00657
        -0.00010    3.43882   -0.05142
         0.00782   -0.08862    0.88988
    site 16:
         4.60361    0.00024    0.00685
         0.00128    3.78317   -0.11281
         0.00722   -0.10694    1.02597
    site 17:
         3.19607   -0.00086    0.00468
         0.00046    4.42368   -0.17201
         0.00445   -0.14013    1.04645
    site 18:
         4.40473    0.00017    0.00604
        -0.00029    4.09224   -0.08742
         0.00674   -0.10748    1.13840
    site 19:
         3.81357   -0.00004    0.00616
        -0.00526    6.04198   -0.17785
         0.00551   -0.19164    1.08841
    site 20:
         3.91707    0.00006    0.00431
        -0.00005    4.43017   -0.12912
         0.00532   -0.12857    1.31255
    site 21:
         3.71616   -0.00097    0.00524
         0.00532    5.80073   -0.17237
         0.00518   -0.17766    1.11524
  Z* charge neutrality: 3.130e-4 e pre-enforcement
```

Its mean ε∞ is 5.9372, and its Born charges differ from the first run's by at most 0.030 e. Our DFT code warns that this run's mesh is coarse for a field.

The mean of ε∞ is 6.13 ± 0.20. Worked out again, it changes by 0.196 with the field's response from the other k-mesh.

By our DFT code's own warning the response is unsettled on its k-mesh, so the true error from the mesh may be several times these bars.

The error bars are numerical, and rounded up. They leave out the functional's own error, which is usually the larger, and all effects of temperature.


```
Our DFT code, HSE06 with spin, ε∞ and the Born charges: 22 atoms (P1 at rest), 5×4×1 k-points, 500 eV, 11.3 min on one NVIDIA H100 GPU
Our DFT code, HSE06 with spin, ε∞ and the Born charges on the finer mesh: 22 atoms (P1 at rest), 7×6×1 k-points, 500 eV, 23.8 min on one NVIDIA H100 GPU
```

### Limits

The static value is harmonic, at 0 K and fixed cell shape, and leaves out any conduction by ions or electrons.

## Piezoelectricity, polarisation and second harmonics: polymorph S17 of Yb4Pb3Se3N12

### Strained cells

The point group 1 has no inversion centre, so a strain can polarise the crystal. The relaxed cell was strained in each of the six ways, in both senses, with the atoms held at their fractional places. Each cell gave its polarisation as a Berry phase, its stress and its forces, in r²SCAN+rVV10 with a Hubbard U of 5.63 eV on Yb in our DFT code, on a mesh of 10×9×2 k-points. Shears are engineering strains, and a positive stress is a tension. The phases are along the cell's three vectors, in cycles, and only their changes mean anything. For each cell our DFT code printed the axis, the mesh, and the electronic, ionic and total phases, and returned the stress in GPa, as xx, yy, zz, yz, xz and xy, and the forces in eV/Å:

```
strain xx +1%
b1 10×9×2 0.14425665 115.85576513 116.00002178
b2 10×9×2 0.31190079 101.78366310 102.09556389
b3 10×9×2 -0.30238988 108.30451453 108.00212465
stress 1.2335 0.9186 0.3149 -0.0209 0.0006 -0.0075
N1 0.18065 -0.32708 0.01266
N2 0.15331 0.29723 -0.01186
N3 -0.00038 -0.00151 0.05780
N4 0.00085 -0.00116 -0.08624
N5 0.22783 -0.37323 0.01166
N6 0.22943 0.37350 -0.01228
N7 -0.22951 -0.37310 0.01214
N8 -0.22766 0.37349 -0.01150
N9 0.00061 -0.00015 -0.06381
N10 -0.00041 0.00637 0.08205
N11 -0.15325 -0.29762 0.01076
N12 -0.18075 0.32722 -0.01160
Se1 0.00023 -0.00369 -0.02902
Se2 -0.00007 -0.00288 0.02172
Se3 -0.00021 0.00168 0.03101
Yb1 -0.00058 0.00027 0.09911
Yb2 0.00017 -0.00341 -0.08398
Yb3 0.00046 -0.00621 -0.12454
Yb4 -0.00060 0.00400 0.08565
Pb1 -0.00034 0.00430 0.02223
Pb2 -0.00001 0.00032 0.00799
Pb3 0.00021 0.00166 -0.01994

strain xx -1%
b1 10×9×2 0.14432288 115.85576513 116.00008801
b2 10×9×2 0.31481679 101.78366310 102.09847989
b3 10×9×2 -0.30317746 108.30451453 108.00133708
stress -1.3097 -0.9568 -0.3457 0.0225 -0.0003 0.0058
N1 -0.17817 0.32984 -0.01302
N2 -0.15269 -0.30234 0.01216
N3 0.00042 -0.00445 -0.06559
N4 -0.00024 0.00717 0.09679
N5 -0.22568 0.37850 -0.01200
N6 -0.23343 -0.38665 0.01341
N7 0.23335 0.38708 -0.01335
N8 0.22586 -0.37824 0.01192
N9 -0.00006 0.00223 0.07420
N10 0.00034 -0.00405 -0.09337
N11 0.15277 0.30213 -0.01118
N12 0.17807 -0.32973 0.01211
Se1 -0.00018 0.00296 0.03141
Se2 0.00021 0.00351 -0.02488
Se3 0.00023 -0.00151 -0.03363
Yb1 0.00061 -0.00609 -0.10799
Yb2 -0.00099 0.00466 0.09035
Yb3 -0.00092 0.00342 0.13605
Yb4 0.00045 -0.00384 -0.09451
Pb1 -0.00008 -0.00506 -0.02098
Pb2 0.00013 0.00112 -0.00695
Pb3 0.00000 -0.00067 0.01904

strain yy +1%
b1 10×9×2 0.14428682 115.85576513 116.00005194
b2 10×9×2 0.31283896 101.78366310 102.09650206
b3 10×9×2 -0.30297596 108.30451453 108.00153857
stress 0.9011 2.6404 0.3139 -0.0584 -0.0001 -0.0027
N1 0.58113 -1.06874 0.03980
N2 0.56675 1.11536 -0.04236
N3 -0.00002 0.00381 -0.00104
N4 0.00035 0.00688 0.00264
N5 0.59913 -0.99484 0.03082
N6 0.59730 0.98374 -0.03255
N7 -0.59738 -0.98331 0.03267
N8 -0.59897 0.99506 -0.03103
N9 0.00031 -0.00468 0.01195
N10 -0.00005 -0.00473 -0.01135
N11 -0.56673 -1.11570 0.04192
N12 -0.58123 1.06891 -0.03978
Se1 -0.00001 -0.00897 -0.00124
Se2 0.00015 -0.01186 0.00190
Se3 0.00005 0.00085 -0.02144
Yb1 -0.00012 0.00893 0.03385
Yb2 -0.00030 0.00252 -0.03276
Yb3 -0.00005 -0.01873 -0.06235
Yb4 -0.00020 -0.00133 0.03941
Pb1 -0.00037 0.02220 0.07380
Pb2 -0.00004 0.00379 0.04375
Pb3 0.00030 0.00085 -0.07660

strain yy -1%
b1 10×9×2 0.14429431 115.85576513 116.00005943
b2 10×9×2 0.31387065 101.78366310 102.09753375
b3 10×9×2 -0.30259397 108.30451453 108.00192057
stress -0.9761 -2.8548 -0.3261 0.0679 0.0004 0.0005
N1 -0.62382 1.12445 -0.04292
N2 -0.61204 -1.18014 0.04577
N3 -0.00003 -0.01038 0.00142
N4 0.00036 -0.00216 -0.00334
N5 -0.64018 1.04267 -0.03313
N6 -0.64423 -1.03844 0.03576
N7 0.64415 1.03884 -0.03596
N8 0.64037 -1.04239 0.03342
N9 0.00033 0.00731 -0.01018
N10 -0.00012 0.00828 0.01169
N11 0.61217 1.17988 -0.04556
N12 0.62371 -1.12435 0.04317
Se1 0.00007 0.00812 0.00074
Se2 -0.00004 0.01295 -0.00244
Se3 -0.00005 -0.00047 0.02192
Yb1 0.00008 -0.01567 -0.03668
Yb2 -0.00045 -0.00223 0.03320
Yb3 -0.00032 0.01708 0.06690
Yb4 -0.00001 0.00242 -0.04211
Pb1 -0.00003 -0.02348 -0.07370
Pb2 0.00016 -0.00268 -0.04484
Pb3 -0.00009 0.00040 0.07685

strain zz +1%
b1 10×9×2 0.14431198 115.85576513 116.00007711
b2 10×9×2 0.31393863 101.78366310 102.09760173
b3 10×9×2 -0.30305903 108.30451453 108.00145550
stress 0.3164 0.3137 0.8313 -0.0054 0.0003 -0.0010
N1 0.00431 -0.00600 -0.00361
N2 0.00246 0.00400 0.00338
N3 0.00013 -0.00404 0.03391
N4 0.00011 -0.00014 -0.06682
N5 0.00020 -0.00001 -0.00026
N6 -0.00270 -0.00374 0.00062
N7 0.00264 0.00411 -0.00079
N8 -0.00002 0.00026 0.00046
N9 0.00011 0.00268 -0.00280
N10 0.00007 0.00113 -0.00705
N11 -0.00239 -0.00395 0.00336
N12 -0.00437 0.00579 -0.00360
Se1 0.00003 -0.00018 -0.07081
Se2 0.00001 0.00048 0.07093
Se3 0.00017 -0.00234 -0.03068
Yb1 0.00037 -0.00768 0.00508
Yb2 -0.00076 0.00693 0.00822
Yb3 -0.00058 0.00457 0.01008
Yb4 0.00029 -0.00740 -0.00132
Pb1 -0.00035 0.00407 0.11636
Pb2 -0.00002 0.00178 0.07591
Pb3 0.00030 -0.00031 -0.14058

strain zz -1%
b1 10×9×2 0.14426552 115.85576513 116.00003065
b2 10×9×2 0.31280946 101.78366310 102.09647256
b3 10×9×2 -0.30249455 108.30451453 108.00201998
stress -0.3439 -0.3263 -0.9039 0.0047 0.0000 -0.0009
N1 -0.00320 0.00389 0.00406
N2 -0.00339 -0.00543 -0.00382
N3 -0.00023 -0.00156 -0.02635
N4 0.00063 0.00608 0.06832
N5 0.00157 -0.00205 0.00019
N6 -0.00159 -0.00183 0.00021
N7 0.00149 0.00230 -0.00013
N8 -0.00139 0.00231 -0.00032
N9 0.00057 -0.00111 -0.00623
N10 -0.00027 0.00186 0.01611
N11 0.00347 0.00472 -0.00416
N12 0.00305 -0.00338 0.00447
Se1 0.00005 -0.00061 0.07700
Se2 0.00010 -0.00061 -0.07777
Se3 -0.00021 0.00282 0.03632
Yb1 -0.00044 0.00220 -0.00075
Yb2 0.00003 -0.00585 -0.01304
Yb3 0.00027 -0.00821 -0.02106
Yb4 -0.00053 0.00786 0.00333
Pb1 -0.00004 -0.00468 -0.12686
Pb2 0.00016 -0.00046 -0.08357
Pb3 -0.00011 0.00174 0.15404

strain yz +2%
b1 10×9×2 0.14437649 115.85576513 116.00014161
b2 10×9×2 0.30764556 101.78366310 102.09130866
b3 10×9×2 -0.30282129 108.30451453 108.00169324
stress -0.0472 -0.1232 -0.0102 0.6556 0.0001 -0.0010
N1 -0.04198 0.07699 0.00055
N2 -0.04257 -0.08381 0.00059
N3 -0.00012 0.00987 0.00392
N4 0.00034 -0.06517 -0.00384
N5 -0.03486 0.05781 0.00454
N6 -0.04085 -0.06606 -0.00405
N7 0.04065 0.06661 0.00389
N8 0.03482 -0.05783 -0.00447
N9 0.00042 0.00022 -0.00057
N10 0.00001 0.01920 0.00410
N11 0.04226 0.08127 0.00011
N12 0.04127 -0.07602 -0.00098
Se1 0.00000 -0.05990 -0.00099
Se2 0.00008 0.04763 0.00286
Se3 0.00002 0.01386 -0.00354
Yb1 0.00009 0.12285 -0.00765
Yb2 -0.00017 -0.12381 0.00288
Yb3 -0.00021 -0.17688 0.00534
Yb4 -0.00022 0.14359 -0.00827
Pb1 0.00021 0.10050 0.00474
Pb2 0.00006 0.05788 -0.00165
Pb3 0.00077 -0.08879 0.00247

strain yz -2%
b1 10×9×2 0.14420053 115.85576513 115.99996565
b2 10×9×2 0.31902582 101.78366310 102.10268892
b3 10×9×2 -0.30276175 108.30451453 108.00175278
stress 0.0397 0.1287 0.0101 -0.6563 0.0001 -0.0009
N1 0.04867 -0.08869 0.00128
N2 0.04711 0.09244 -0.00248
N3 0.00004 -0.01497 0.00014
N4 0.00041 0.07042 0.00154
N5 0.04289 -0.06993 -0.00308
N6 0.04279 0.07042 0.00326
N7 -0.04275 -0.07015 -0.00322
N8 -0.04248 0.07046 0.00314
N9 0.00024 0.00101 -0.00063
N10 -0.00019 -0.01625 -0.00198
N11 -0.04665 -0.09053 0.00169
N12 -0.04818 0.08797 -0.00052
Se1 0.00009 0.05897 0.00082
Se2 0.00004 -0.04728 -0.00485
Se3 -0.00004 -0.01350 0.00526
Yb1 -0.00020 -0.12666 0.01678
Yb2 -0.00052 0.12315 -0.01756
Yb3 -0.00011 0.17279 -0.00793
Yb4 -0.00005 -0.14157 0.01741
Pb1 -0.00063 -0.10127 -0.00843
Pb2 0.00008 -0.05698 -0.00255
Pb3 -0.00059 0.09015 0.00188

strain xz +2%
b1 10×9×2 0.15940958 115.85576513 116.01517470
b2 10×9×2 0.31304243 101.78366310 102.09670554
b3 10×9×2 -0.30280450 108.30451453 108.00171004
stress -0.0335 -0.0079 -0.0279 -0.0001 0.5981 -0.0581
N1 0.02702 -0.04822 0.00080
N2 -0.02298 -0.04440 -0.00026
N3 0.12175 -0.00292 -0.00340
N4 -0.18307 0.00296 0.00494
N5 0.02564 -0.04207 -0.00250
N6 -0.02672 -0.04290 -0.00243
N7 0.02653 0.04315 0.00242
N8 -0.02534 0.04205 0.00254
N9 -0.10874 0.00092 0.00509
N10 0.08625 0.00109 -0.00519
N11 0.02222 0.04369 -0.00004
N12 -0.02578 0.04783 -0.00048
Se1 -0.07870 0.00019 0.00773
Se2 0.07004 0.00038 -0.00782
Se3 0.06786 -0.00012 -0.00965
Yb1 0.19152 -0.00189 0.00212
Yb2 -0.18420 0.00015 -0.00266
Yb3 -0.19905 -0.00178 0.00684
Yb4 0.18725 0.00071 0.00142
Pb1 0.02738 -0.00026 -0.00025
Pb2 0.02993 0.00080 0.00027
Pb3 -0.02880 0.00066 0.00051

strain xz -2%
b1 10×9×2 0.12917085 115.85576513 115.98493598
b2 10×9×2 0.31359188 101.78366310 102.09725498
b3 10×9×2 -0.30280482 108.30451453 108.00170971
stress -0.0353 -0.0069 -0.0286 -0.0001 -0.5978 0.0562
N1 -0.02367 0.04235 -0.00009
N2 0.02398 0.04646 -0.00043
N3 -0.12182 -0.00288 -0.00415
N4 0.18386 0.00308 0.00595
N5 -0.02169 0.03619 0.00303
N6 0.02464 0.04115 0.00261
N7 -0.02461 -0.04057 -0.00267
N8 0.02174 -0.03566 -0.00300
N9 0.10941 0.00086 0.00616
N10 -0.08650 0.00090 -0.00629
N11 -0.02307 -0.04639 0.00018
N12 0.02221 -0.04164 0.00037
Se1 0.07870 -0.00106 0.00776
Se2 -0.06986 -0.00085 -0.00754
Se3 -0.06780 -0.00014 -0.01034
Yb1 -0.19170 -0.00216 0.00042
Yb2 0.18352 -0.00010 -0.00114
Yb3 0.19877 -0.00156 0.00875
Yb4 -0.18754 0.00090 -0.00022
Pb1 -0.02778 -0.00022 0.00040
Pb2 -0.02983 0.00082 0.00074
Pb3 0.02901 0.00052 -0.00048

strain xy +2%
b1 10×9×2 0.14168460 115.85576513 115.99744973
b2 10×9×2 0.31346167 101.78366310 102.09712477
b3 10×9×2 -0.30268684 108.30451453 108.00182769
stress -0.0306 -0.0886 -0.0067 0.0036 -0.0571 2.0805
N1 -0.67096 1.24116 -0.04709
N2 0.58888 1.13547 -0.04249
N3 0.00032 -0.00308 -0.00094
N4 -0.01031 0.00284 0.00185
N5 -0.77193 1.28685 -0.04073
N6 0.73998 1.19725 -0.03973
N7 -0.74008 -1.19687 0.03967
N8 0.77208 -1.28664 0.04059
N9 0.00112 0.00109 0.00129
N10 0.00769 0.00130 -0.00274
N11 -0.58894 -1.13570 0.04347
N12 0.67088 -1.24104 0.04738
Se1 -0.00928 0.00022 -0.00118
Se2 -0.01212 0.00139 0.00079
Se3 0.00379 0.00000 0.00063
Yb1 0.01491 -0.00372 -0.00351
Yb2 0.00037 0.00140 0.00388
Yb3 -0.01687 -0.00051 0.00465
Yb4 -0.00105 -0.00078 -0.00494
Pb1 0.01567 -0.00156 -0.00120
Pb2 -0.00031 0.00054 -0.00042
Pb3 0.00615 0.00038 0.00075

strain xy -2%
b1 10×9×2 0.14690172 115.85576513 116.00266685
b2 10×9×2 0.31332661 101.78366310 102.09698971
b3 10×9×2 -0.30289653 108.30451453 108.00161800
stress -0.0039 -0.0820 -0.0064 0.0036 0.0574 -2.0808
N1 0.64404 -1.16103 0.04285
N2 -0.61158 -1.21361 0.04649
N3 -0.00028 -0.00302 -0.00046
N4 0.01100 0.00260 0.00250
N5 0.73507 -1.19910 0.03730
N6 -0.78391 -1.29322 0.04421
N7 0.78385 1.29366 -0.04422
N8 -0.73487 1.19940 -0.03707
N9 -0.00057 0.00114 0.00215
N10 -0.00789 0.00135 -0.00225
N11 0.61179 1.21332 -0.04675
N12 -0.64416 1.16108 -0.04385
Se1 0.00932 -0.00006 -0.00121
Se2 0.01220 0.00144 0.00067
Se3 -0.00379 0.00008 0.00117
Yb1 -0.01487 -0.00315 -0.00389
Yb2 -0.00121 0.00084 0.00372
Yb3 0.01651 -0.00126 0.00422
Yb4 0.00093 -0.00019 -0.00578
Pb1 -0.01606 -0.00109 -0.00035
Pb2 0.00041 0.00077 -0.00121
Pb3 -0.00594 0.00006 0.00174
```

A change of one cycle is a polarisation of one electron's charge times that vector over the volume. For the strain xz the phases change by 0.03024, -0.00055, 0.00000 over 4%. Multiplying by the unstrained vectors, dividing by 466.03 Å³ and by the strain, and taking 1 e/Å² as 16.022 C/m² gives 0.100, -0.002, 0.000 C/m² along x, y and z. Here and below a 3×6 matrix has the polarisation along x, y and z as rows and the strains xx, yy, zz, yz, xz and xy as columns. With the atoms held, and averaged over the symmetry, the piezoelectric tensor e in C/m² is:

```
-0.001   0.000   0.000   0.001   0.100  -0.017
-0.025  -0.007   0.010  -0.046  -0.002   0.000
 0.036  -0.017  -0.025   0.000   0.000   0.005
```

The mode at 42 cm⁻¹ (A) can't be told from zero, as the noise in the force constants is worth up to 44 cm⁻¹ there.

The atoms' shifts under a strain go as the inverse of the force constants, so with such a mode they aren't defined, and the relaxed tensor isn't given.

The log of the vibrations tells of the spins and the U.

### Polarisation

The point group 1 is polar. A polarisation has a meaning only against a non-polar reference, and the nearest centrosymmetric arrangement that was found in this cell needs an atom to move by 0.93 Å, so none is given.

### Second harmonics

The second-harmonic coefficients weren't calculated, since third-order perturbation theory was used only without spin.

The error bars are numerical, and rounded up. They leave out the functional's own error, which is usually the larger, and all effects of temperature.


```
Our DFT code, r²SCAN+rVV10+U with spin, the stress and forces of a strained cell: 22 atoms (P1 at rest), 10×9×2 k-points, 500 eV, 116 s (median of 12 runs) on one NVIDIA H100 GPU
```

### Limits

All values are at 0 K, for a single domain.

## Infrared spectrum and reflectivity: polymorph S17 of Yb4Pb3Se3N12

### The lines

A vibration absorbs infrared light if it moves charge. Its dipole p is the sum over the atoms of the Born charge times the mass-weighted eigenvector over the root of the mass. The modes are from r²SCAN+rVV10 with a Hubbard U of 5.63 eV on Yb and the Born charges from HSE06, both in our DFT code. A line's strength, averaged over directions, is 974.88 |p|² in km/mol of cells, with p in e/√amu. For the strongest, at 382 cm⁻¹ (A), that is 974.88 × 4.28853 = 4180.8 km/mol, and the cell holds one formula unit.

The log of the vibrations tells of the spins and the U.

| cm⁻¹ | µm | Symmetry | Strength (km/mol per formula unit) | Share of all (%) | Share along x, y, z (%) | Kinetic energy and motion |
| --- | --- | --- | --- | --- | --- | --- |
| 11.0 | 905.7 | A | 3.81 | 0.0 | 100 0 0 | Yb 42%, Pb 38% |
| 15.4 | 648.1 | A | 1.53 | 0.0 | 1 99 0 | N 94%; shifts N₂ groups |
| 18.4 | 544.7 | A | 1.38 | 0.0 | 93 7 0 | N 93%; shifts N₂ groups |
| 21.1 | 473.4 | A | 0.0509 | 0.0 | 48 52 0 | Yb 40%, Pb 37% |
| 29.6 | 337.4 | A | 0.553 | 0.0 | 16 83 0 | N 91%; shifts N₂ groups |
| 31.6 | 316.9 | A | 0.120 | 0.0 | 93 7 0 | N 96%; shifts N₂ groups |
| 33.9 | 295.2 | A | 0.191 | 0.0 | 0 19 81 | N 94%; shifts N₂ groups |
| 35.7 | 279.9 | A | 0.701 | 0.0 | 98 2 0 | Pb 92% |
| 40.4 | 247.4 | A | 1.40 | 0.0 | 0 89 11 | Pb 41%, Yb 34% |
| 42.3 | 236.5 | A | 18.9 | 0.2 | 0 100 0 | N 96%; shifts N₂ groups |
| 43.0 | 232.7 | A | 22.9 | 0.2 | 76 24 0 | Pb 57%, Yb 39% |
| 46.0 | 217.4 | A | 652 | 5.2 | 0 100 0 | Se 66%, Pb 30% |
| 48.3 | 207.0 | A | 6.32 | 0.1 | 89 11 0 | N 93%; shifts N₂ groups |
| 49.0 | 204.3 | A | 27.9 | 0.2 | 100 0 0 | Pb 49%, Yb 45% |
| 50.7 | 197.1 | A | 66.0 | 0.5 | 0 100 0 | Pb 78%, Se 17% |
| 57.9 | 172.7 | A | 0.542 | 0.0 | 12 2 86 | N 100%; turns N₂ groups |
| 61.2 | 163.5 | A | 4.22 | 0.0 | 61 38 0 | N 99%; shifts N₂ groups |
| 61.6 | 162.2 | A | 529 | 4.2 | 0 100 0 | Se 67%, Pb 26% |
| 63.7 | 157.0 | A | 0.863 | 0.0 | 0 94 5 | N 92%; shifts N₂ groups |
| 64.3 | 155.5 | A | 23.2 | 0.2 | 1 99 0 | N 96%; turns N₂ groups |
| 70.3 | 142.2 | A | 6.26 | 0.0 | 0 100 0 | Yb 43%, Pb 29%, Se 16% |
| 70.5 | 141.8 | A | 1.29 | 0.0 | 8 92 0 | N 89%; shifts N₂ groups |
| 73.1 | 136.8 | A | 0.0039 | 0.0 | 1 27 72 | N 100%; turns N₂ groups |
| 76.4 | 130.9 | A | 153 | 1.2 | 0 100 0 | Yb 51%, Se 25%, Pb 22% |
| 77.5 | 129.0 | A | 11.4 | 0.1 | 0 83 17 | Pb 76% |
| 81.7 | 122.4 | A | 0.368 | 0.0 | 46 0 53 | N 98%; turns N₂ groups |
| 85.1 | 117.5 | A | 8.28 | 0.1 | 97 3 0 | N 98%; turns N₂ groups |
| 85.3 | 117.2 | A | 0.809 | 0.0 | 80 0 20 | N 85%; shifts N₂ groups |
| 94.0 | 106.4 | A | 268 | 2.1 | 100 0 0 | Se 86% |
| 96.9 | 103.2 | A | 21.8 | 0.2 | 100 0 0 | N 92%; shifts N₂ groups |
| 97.2 | 102.9 | A | 337 | 2.7 | 100 0 0 | N 47%, Se 45% |
| 98.1 | 102.0 | A | 381 | 3.0 | 100 0 0 | N 53%, Se 39% |
| 98.8 | 101.2 | A | 142 | 1.1 | 100 0 0 | Se 88% |
| 100.2 | 99.8 | A | 3.85 | 0.0 | 0 4 96 | Pb 46%, Yb 35%, Se 15% |
| 101.1 | 98.9 | A | 14.3 | 0.1 | 0 34 66 | Yb 38%, Se 38%, Pb 19% |
| 102.3 | 97.7 | A | 83.3 | 0.7 | 0 99 0 | N 78%; turns N₂ groups |
| 102.4 | 97.6 | A | 283 | 2.2 | 0 100 0 | Se 54%, Pb 24%, N 22% |
| 107.8 | 92.8 | A | 4.11 | 0.0 | 0 3 97 | Pb 38%, Yb 37%, Se 23% |
| 124.6 | 80.2 | A | 0.799 | 0.0 | 0 1 99 | Yb 72% |
| 144.8 | 69.1 | A | 0.149 | 0.0 | 100 0 0 | Yb 99% |
| 148.0 | 67.5 | A | 20.2 | 0.2 | 100 0 0 | Yb 99% |
| 149.9 | 66.7 | A | 4.97 | 0.0 | 0 0 100 | Se 50%, Yb 49% |
| 151.7 | 65.9 | A | 0.617 | 0.0 | 0 12 88 | Yb 50%, Se 49% |
| 163.0 | 61.3 | A | 26.4 | 0.2 | 0 100 0 | Yb 98% |
| 168.6 | 59.3 | A | 1.34 | 0.0 | 0 100 0 | Yb 99% |
| 183.6 | 54.5 | A | 5.39 | 0.0 | 0 0 100 | Se 74%, Yb 24% |
| 300.7 | 33.3 | A | 2474 | 19.6 | 0 100 0 | N 94%; stretches Yb–N |
| 320.4 | 31.2 | A | 1991 | 15.8 | 0 100 0 | N 96%; stretches Yb–N |
| 376.1 | 26.6 | A | 1.86 | 0.0 | 100 0 0 | N 95%; stretches Yb–N |
| 382.0 | 26.2 | A | 4181 | 33.2 | 100 0 0 | N 95%; stretches Yb–N |
| 408.1 | 24.5 | A | 19.2 | 0.2 | 0 9 91 | N 99%; stretches Yb–N |
| 413.9 | 24.2 | A | 60.9 | 0.5 | 0 100 0 | N 99%; stretches Yb–N |
| 422.6 | 23.7 | A | 6.78 | 0.1 | 100 0 0 | N 100%; stretches Yb–N |
| 428.9 | 23.3 | A | 130 | 1.0 | 0 100 0 | N 100%; stretches Yb–N |
| 443.1 | 22.6 | A | 16.0 | 0.1 | 0 1 99 | N 98%; stretches Pb–N |
| 456.4 | 21.9 | A | 67.7 | 0.5 | 100 0 0 | N 98%; stretches Yb–N |
| 496.8 | 20.1 | A | 335 | 2.7 | 0 0 100 | N 95%; stretches Pb–N and Yb–N |
| 528.2 | 18.9 | A | 170 | 1.4 | 0 0 100 | N 95%; stretches Pb–N and Yb–N |
| 2401.6 | 4.2 | A | 2.44 | 0.0 | 0 0 100 | N 100%; stretches N–N |
| 2403.4 | 4.2 | A | 1.75 | 0.0 | 0 1 99 | N 100%; stretches N–N |
| 2411.1 | 4.1 | A | 0.0006 | 0.0 | 1 4 96 | N 100%; stretches N–N |
| 2412.4 | 4.1 | A | 0.0099 | 0.0 | 0 1 99 | N 100%; stretches N–N |

The mode at 42 cm⁻¹ (A) can't be told from zero, as the noise in the force constants is worth up to 44 cm⁻¹ there.

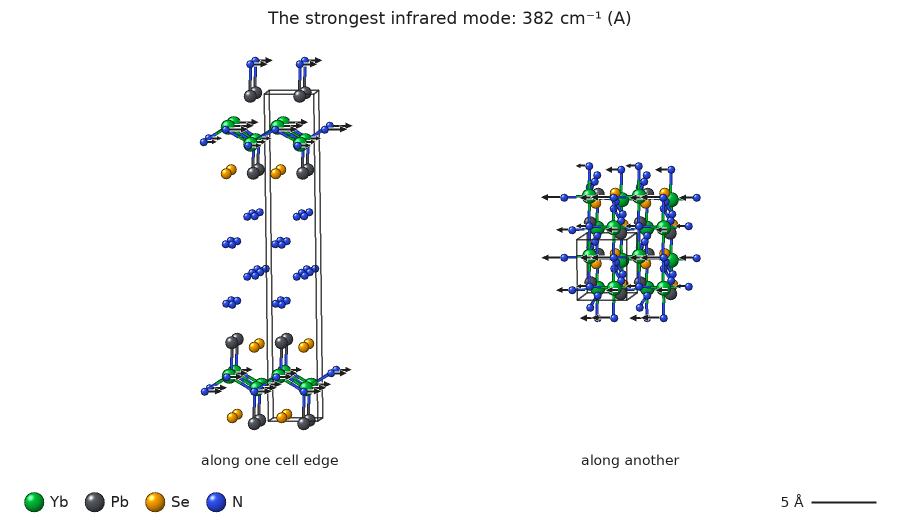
The strongest infrared mode of polymorph S17 of Yb4Pb3Se3N12, at 382 cm⁻¹ (A). Its kinetic energy and motion: N 95%; stretches Yb–N. The arrows give the atoms' displacements, much enlarged and seen along two edges of the cell. Those under 15% of the largest are left out.

### The spectrum

A line's oscillator tensor is S(αβ) = 4π(e²/4πε₀) p(α) p(β)/V, with e²/4πε₀ = 14.400 eV Å and V = 466.03 Å³, times 521.47² to put it in cm⁻². With ε∞, from the permittivity's run, in the last row:

| cm⁻¹ | S xx | yy | zz | yz | xz | xy |
| --- | --- | --- | --- | --- | --- | --- |
| 11.0 | 412 | 1 | 0 | 0 | 0 | 22 |
| 15.4 | 1 | 165 | 0 | -6 | 0 | 14 |
| 18.4 | 140 | 10 | 0 | -1 | 3 | -37 |
| 21.1 | 3 | 3 | 0 | 0 | 0 | 3 |
| 29.6 | 10 | 50 | 0 | -2 | -1 | 22 |
| 31.6 | 12 | 1 | 0 | 0 | 0 | -3 |
| 33.9 | 0 | 4 | 17 | 8 | 1 | 0 |
| 35.7 | 74 | 2 | 0 | 0 | 1 | -11 |
| 40.4 | 0 | 134 | 17 | 48 | 0 | -1 |
| 42.3 | 4 | 2040 | 4 | -93 | -4 | 90 |
| 43.0 | 1881 | 593 | 1 | -26 | 46 | -1056 |
| 46.0 | 12 | 70462 | 110 | -2780 | -36 | 917 |
| 48.3 | 611 | 73 | 0 | -6 | -17 | 211 |
| 49.0 | 3019 | 3 | 0 | 0 | 8 | 88 |
| 50.7 | 3 | 7135 | 10 | -262 | 6 | -151 |
| 57.9 | 7 | 1 | 50 | 8 | 19 | 3 |
| 61.2 | 280 | 176 | 1 | -15 | -19 | 222 |
| 61.6 | 0 | 57213 | 72 | -2035 | -1 | 21 |
| 63.7 | 0 | 88 | 5 | 21 | -1 | -6 |
| 64.3 | 18 | 2489 | 8 | -142 | 12 | -211 |
| 70.3 | 1 | 677 | 0 | -10 | 0 | 21 |
| 70.5 | 11 | 128 | 0 | -3 | -1 | 37 |
| 73.1 | 0 | 0 | 0 | 0 | 0 | 0 |
| 76.4 | 0 | 16541 | 1 | -140 | 0 | -56 |
| 77.5 | 0 | 1020 | 210 | -463 | 5 | -11 |
| 81.7 | 18 | 0 | 21 | 2 | 20 | 2 |
| 85.1 | 871 | 25 | 1 | -4 | 22 | -148 |
| 85.3 | 70 | 0 | 17 | 2 | -35 | -5 |
| 94.0 | 29007 | 1 | 0 | 0 | 36 | -124 |
| 96.9 | 2355 | 3 | 2 | 2 | -60 | -87 |
| 97.2 | 36455 | 40 | 1 | -5 | 138 | -1206 |
| 98.1 | 41224 | 79 | 0 | 4 | 81 | 1805 |
| 98.8 | 15373 | 8 | 0 | 0 | 17 | -342 |
| 100.2 | 1 | 16 | 400 | -80 | -23 | 5 |
| 101.1 | 0 | 523 | 1030 | -734 | 17 | -12 |
| 102.3 | 45 | 8982 | 0 | -55 | -4 | 636 |
| 102.4 | 14 | 30653 | 21 | -806 | 17 | -650 |
| 107.8 | 0 | 12 | 433 | 73 | -3 | 0 |
| 124.6 | 0 | 1 | 86 | 9 | 1 | 0 |
| 144.8 | 16 | 0 | 0 | 0 | 0 | 0 |
| 148.0 | 2187 | 0 | 0 | 0 | 2 | -1 |
| 149.9 | 0 | 0 | 538 | 8 | 0 | 0 |
| 151.7 | 0 | 8 | 59 | -21 | 0 | 0 |
| 163.0 | 0 | 2853 | 9 | -159 | 0 | -2 |
| 168.6 | 0 | 145 | 0 | -1 | 0 | 1 |
| 183.6 | 0 | 0 | 584 | 14 | -1 | 0 |
| 300.7 | 0 | 267415 | 500 | -11558 | 1 | -13 |
| 320.4 | 0 | 215392 | 244 | -7242 | 4 | -114 |
| 376.1 | 201 | 0 | 0 | 0 | 1 | 1 |
| 382.0 | 452808 | 0 | 2 | 0 | 868 | 101 |
| 408.1 | 0 | 182 | 1902 | 589 | 22 | 7 |
| 413.9 | 1 | 6587 | 10 | -262 | -2 | 61 |
| 422.6 | 735 | 0 | 0 | 0 | 1 | -8 |
| 428.9 | 0 | 14043 | 13 | -427 | 2 | -73 |
| 443.1 | 0 | 20 | 1710 | -184 | -10 | 1 |
| 456.4 | 7332 | 0 | 0 | 0 | 20 | 4 |
| 496.8 | 0 | 9 | 36289 | 568 | -72 | -1 |
| 528.2 | 0 | 56 | 18384 | 1012 | -36 | -2 |
| 2401.6 | 0 | 0 | 264 | 6 | -6 | 0 |
| 2403.4 | 1 | 2 | 188 | 17 | -10 | -1 |
| 2411.1 | 0 | 0 | 0 | 0 | 0 | 0 |
| 2412.4 | 0 | 0 | 1 | 0 | 0 | 0 |
| ε∞ | 7.249 | 8.257 | 2.892 | -0.200 | 0.008 | -0.001 |

Each line is a damped oscillator, which adds S/(ω₀² − ω² − iγω) to ε∞. A harmonic calculation gives no γ, so for drawing and tabulating the curves it is set to 3 cm⁻¹ plus 2% of ω₀, which is a setting and not a result. The peaks' heights rest on that, and their areas don't. With the complex index N = √ε, the reflectivity at normal incidence is |(N − 1)/(N + 1)|² and the absorption coefficient is 4πω Im N, with ω in cm⁻¹. Where a line is strong enough for its longitudinal frequency to lie well above it compared with the damping, the real part of the permittivity along its polarisation is negative over much of the range between the two, so light of that polarisation is strongly reflected there (a reststrahlen band), with a peak reflectivity that depends on the assumed damping. The permittivity has off-diagonal entries, which mix the polarisations, so these curves from its diagonal are approximate.

| cm⁻¹ | ε xx (real, imaginary) | ε yy (real, imaginary) | ε zz (real, imaginary) | Reflectivity along x, y, z (%) | Mean absorption (cm⁻¹) |
| --- | --- | --- | --- | --- | --- |
| 40 | 36.18, 4.92 | 189.89, 48.80 | 3.74, 0.21 | 51.4 75.3 10.2 | 372 |
| 80 | 51.35, 6.16 | -40.58, 20.09 | 3.34, 0.37 | 57.2 87.6 8.7 | 2373 |
| 120 | -14.28, 3.04 | -9.83, 2.31 | 2.77, 0.13 | 90.2 87.6 6.2 | 3516 |
| 160 | 2.50, 0.58 | 7.00, 1.97 | 2.90, 0.08 | 5.7 21.5 6.8 | 386 |
| 200 | 7.19, 0.23 | 11.22, 0.46 | 2.98, 0.03 | 20.9 29.2 7.1 | 100 |
| 240 | 9.65, 0.22 | 17.42, 0.86 | 3.12, 0.01 | 26.3 37.7 7.7 | 141 |
| 280 | 12.07, 0.34 | 35.73, 5.46 | 3.22, 0.02 | 30.6 51.2 8.1 | 597 |
| 320 | 16.23, 0.84 | -8.08, 76.07 | 3.22, 0.10 | 36.3 73.8 8.1 | 8894 |
| 360 | 32.52, 6.19 | -7.61, 1.61 | 3.35, 0.03 | 49.7 87.6 8.6 | 5008 |
| 400 | -22.97, 8.97 | 0.46, 0.78 | 3.67, 0.18 | 86.6 7.1 9.9 | 9044 |
| 440 | -2.50, 1.11 | 0.81, 0.89 | 3.82, 0.36 | 68.9 4.7 10.6 | 3965 |
| 480 | 0.97, 0.41 | 3.36, 0.17 | 5.10, 0.80 | 1.0 8.7 15.3 | 860 |
| 520 | 2.98, 0.18 | 4.50, 0.10 | 2.69, 1.45 | 7.1 12.9 8.9 | 1098 |
| 560 | 4.03, 0.10 | 5.23, 0.07 | 1.80, 0.17 | 11.2 15.3 2.2 | 244 |
| 600 | 4.70, 0.07 | 5.74, 0.05 | 2.31, 0.05 | 13.6 16.9 4.3 | 102 |
| 640 | 5.16, 0.05 | 6.13, 0.04 | 2.50, 0.02 | 15.1 18.0 5.1 | 65.7 |
| 680 | 5.49, 0.04 | 6.42, 0.03 | 2.60, 0.01 | 16.1 18.8 5.5 | 48.1 |
| 720 | 5.74, 0.03 | 6.66, 0.02 | 2.66, 0.01 | 16.9 19.5 5.8 | 37.5 |
| 760 | 5.94, 0.02 | 6.85, 0.02 | 2.70, 0.01 | 17.5 20.0 5.9 | 30.5 |
| 800 | 6.10, 0.02 | 7.01, 0.01 | 2.73, 0.00 | 17.9 20.4 6.1 | 25.4 |
| 840 | 6.23, 0.01 | 7.14, 0.01 | 2.76, 0.00 | 18.3 20.7 6.2 | 21.6 |
| 880 | 6.34, 0.01 | 7.25, 0.01 | 2.77, 0.00 | 18.6 21.0 6.2 | 18.7 |
| 920 | 6.43, 0.01 | 7.34, 0.01 | 2.79, 0.00 | 18.9 21.2 6.3 | 16.4 |
| 960 | 6.51, 0.01 | 7.42, 0.01 | 2.80, 0.00 | 19.1 21.4 6.3 | 14.5 |
| 1000 | 6.57, 0.01 | 7.49, 0.01 | 2.81, 0.00 | 19.3 21.6 6.4 | 12.9 |
| 1040 | 6.63, 0.01 | 7.56, 0.01 | 2.82, 0.00 | 19.4 21.8 6.4 | 11.6 |
| 1080 | 6.68, 0.01 | 7.61, 0.01 | 2.82, 0.00 | 19.5 21.9 6.4 | 10.5 |
| 1120 | 6.72, 0.00 | 7.66, 0.00 | 2.83, 0.00 | 19.7 22.0 6.5 | 9.58 |
| 1160 | 6.76, 0.00 | 7.70, 0.00 | 2.84, 0.00 | 19.8 22.1 6.5 | 8.77 |
| 1200 | 6.80, 0.00 | 7.74, 0.00 | 2.84, 0.00 | 19.9 22.2 6.5 | 8.06 |
| 1240 | 6.83, 0.00 | 7.78, 0.00 | 2.84, 0.00 | 19.9 22.3 6.5 | 7.44 |
| 1280 | 6.86, 0.00 | 7.81, 0.00 | 2.85, 0.00 | 20.0 22.4 6.5 | 6.89 |
| 1320 | 6.88, 0.00 | 7.83, 0.00 | 2.85, 0.00 | 20.1 22.4 6.6 | 6.40 |
| 1360 | 6.91, 0.00 | 7.86, 0.00 | 2.85, 0.00 | 20.1 22.5 6.6 | 5.96 |
| 1400 | 6.93, 0.00 | 7.88, 0.00 | 2.86, 0.00 | 20.2 22.5 6.6 | 5.57 |
| 1440 | 6.94, 0.00 | 7.90, 0.00 | 2.86, 0.00 | 20.2 22.6 6.6 | 5.22 |
| 1480 | 6.96, 0.00 | 7.92, 0.00 | 2.86, 0.00 | 20.3 22.6 6.6 | 4.90 |
| 1520 | 6.98, 0.00 | 7.94, 0.00 | 2.86, 0.00 | 20.3 22.7 6.6 | 4.62 |
| 1560 | 6.99, 0.00 | 7.96, 0.00 | 2.86, 0.00 | 20.4 22.7 6.6 | 4.35 |
| 1600 | 7.01, 0.00 | 7.97, 0.00 | 2.87, 0.00 | 20.4 22.7 6.6 | 4.11 |
| 1640 | 7.02, 0.00 | 7.99, 0.00 | 2.87, 0.00 | 20.4 22.8 6.6 | 3.89 |
| 1680 | 7.03, 0.00 | 8.00, 0.00 | 2.87, 0.00 | 20.5 22.8 6.6 | 3.69 |
| 1720 | 7.04, 0.00 | 8.01, 0.00 | 2.87, 0.00 | 20.5 22.8 6.6 | 3.51 |
| 1760 | 7.05, 0.00 | 8.02, 0.00 | 2.87, 0.00 | 20.5 22.9 6.6 | 3.33 |
| 1800 | 7.06, 0.00 | 8.03, 0.00 | 2.87, 0.00 | 20.5 22.9 6.6 | 3.18 |
| 1840 | 7.07, 0.00 | 8.04, 0.00 | 2.87, 0.00 | 20.5 22.9 6.6 | 3.03 |
| 1880 | 7.07, 0.00 | 8.05, 0.00 | 2.87, 0.00 | 20.6 22.9 6.7 | 2.90 |
| 1920 | 7.08, 0.00 | 8.06, 0.00 | 2.87, 0.00 | 20.6 23.0 6.7 | 2.77 |
| 1960 | 7.09, 0.00 | 8.07, 0.00 | 2.87, 0.00 | 20.6 23.0 6.7 | 2.66 |
| 2000 | 7.10, 0.00 | 8.08, 0.00 | 2.88, 0.00 | 20.6 23.0 6.7 | 2.55 |
| 2040 | 7.10, 0.00 | 8.08, 0.00 | 2.88, 0.00 | 20.6 23.0 6.7 | 2.46 |
| 2080 | 7.11, 0.00 | 8.09, 0.00 | 2.88, 0.00 | 20.7 23.0 6.7 | 2.37 |
| 2120 | 7.11, 0.00 | 8.10, 0.00 | 2.88, 0.00 | 20.7 23.0 6.7 | 2.30 |
| 2160 | 7.12, 0.00 | 8.10, 0.00 | 2.88, 0.00 | 20.7 23.0 6.7 | 2.24 |
| 2200 | 7.12, 0.00 | 8.11, 0.00 | 2.88, 0.00 | 20.7 23.1 6.7 | 2.21 |
| 2240 | 7.13, 0.00 | 8.11, 0.00 | 2.88, 0.00 | 20.7 23.1 6.7 | 2.22 |
| 2280 | 7.13, 0.00 | 8.12, 0.00 | 2.88, 0.00 | 20.7 23.1 6.7 | 2.34 |
| 2320 | 7.14, 0.00 | 8.12, 0.00 | 2.88, 0.00 | 20.7 23.1 6.7 | 2.77 |
| 2360 | 7.14, 0.00 | 8.13, 0.00 | 2.88, 0.00 | 20.7 23.1 6.7 | 4.66 |
| 2400 | 7.14, 0.00 | 8.13, 0.00 | 2.88, 0.00 | 20.7 23.1 6.7 | 12.6 |
| 2440 | 7.15, 0.00 | 8.14, 0.00 | 2.88, 0.00 | 20.8 23.1 6.7 | 5.15 |
| 2480 | 7.15, 0.00 | 8.14, 0.00 | 2.88, 0.00 | 20.8 23.1 6.7 | 2.70 |
| 2520 | 7.15, 0.00 | 8.14, 0.00 | 2.88, 0.00 | 20.8 23.1 6.7 | 2.06 |
| 2560 | 7.16, 0.00 | 8.15, 0.00 | 2.88, 0.00 | 20.8 23.1 6.7 | 1.79 |
| 2600 | 7.16, 0.00 | 8.15, 0.00 | 2.88, 0.00 | 20.8 23.2 6.7 | 1.64 |
| 2640 | 7.16, 0.00 | 8.15, 0.00 | 2.88, 0.00 | 20.8 23.2 6.7 | 1.54 |
| 2680 | 7.16, 0.00 | 8.16, 0.00 | 2.88, 0.00 | 20.8 23.2 6.7 | 1.46 |
| 2720 | 7.17, 0.00 | 8.16, 0.00 | 2.88, 0.00 | 20.8 23.2 6.7 | 1.39 |
| 2760 | 7.17, 0.00 | 8.16, 0.00 | 2.88, 0.00 | 20.8 23.2 6.7 | 1.34 |
| 2800 | 7.17, 0.00 | 8.17, 0.00 | 2.88, 0.00 | 20.8 23.2 6.7 | 1.29 |

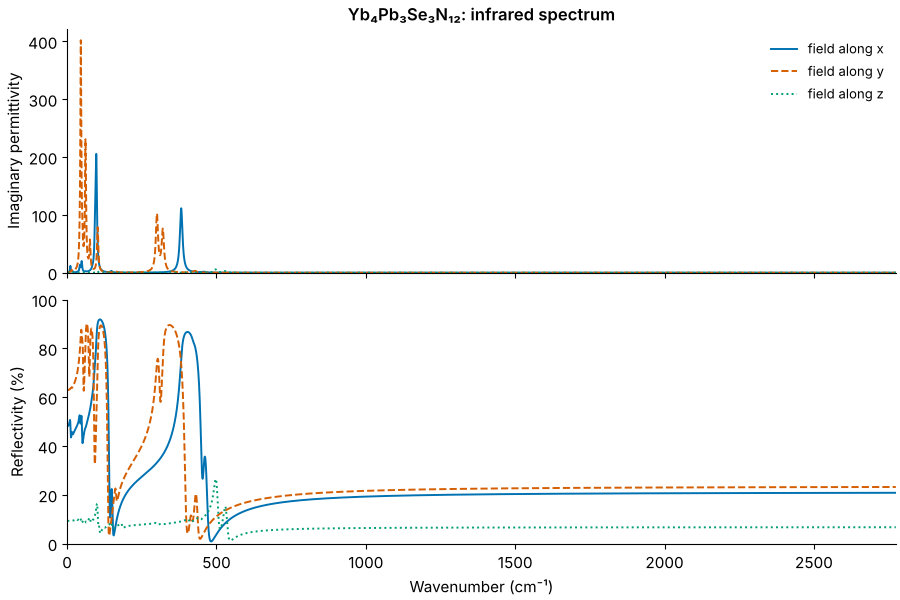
The imaginary permittivity (top) and the reflectivity at normal incidence (bottom) of polymorph S17 of Yb4Pb3Se3N12, for light polarised along each Cartesian axis. Each line has an assumed width of 3 cm⁻¹ plus 2% of its frequency.

Without damping, the widest bands of negative permittivity are 382–450 cm⁻¹ along x; 321–396 cm⁻¹ along y; 497–506 cm⁻¹ along z.

### Error bars

The whole strength is 12598 ± 35 km/mol per formula unit. Worked out again, it changes by 6.4 with every frequency raised by 2.37%, as the tests moved the first frozen mode, with its noise added in quadrature; by 33.9 with the field's response from the other k-mesh. In quadrature those give 34.5.

The error bars are numerical, and rounded up. They leave out the functional's own error, which is usually the larger, and all effects of temperature.

### Limits

Widths are assumed. Overtones, combinations, free carriers and the shifts that a powder's grains cause are left out.

## Phonon polaritons: polymorph S17 of Yb4Pb3Se3N12

The modes are from r²SCAN+rVV10 with a Hubbard U of 5.63 eV on Yb, and the response to a field from HSE06, in our DFT code. The log of the vibrations tells of the spins and the U. The mode at 42 cm⁻¹ (A) can't be told from zero, as the noise in the force constants is worth up to 44 cm⁻¹ there. Such modes are left out below.

Light and a polar vibration of the same frequency mix into a phonon polariton. Its wave vector is k = 2πν√ε(ν), where ε(ν) is ε∞ plus each mode's S/(ν₀² − ν²). The strengths S follow from the Born charges and the modes, and are printed in the log of the infrared spectrum.

With ε∞ of 7.249, 8.257 and 2.892 along x, y and z, and without damping, these give the following. A dash marks a negative permittivity, at which no wave travels. Only the diagonal is used, which is approximate in a crystal of this low symmetry.

| cm⁻¹ | ε xx | ε yy | ε zz | k/2π along x, y, z's fields (cm⁻¹) |
| --- | --- | --- | --- | --- |
| 40.4 | 39.96 | 282.69 | 11.99 | 255 679 140 |
| 80.4 | 53.41 | -46.31 | 3.26 | 588 – 145 |
| 120.4 | -14.15 | -9.72 | 2.79 | – – 201 |
| 160.4 | 2.53 | 8.99 | 2.90 | 255 481 273 |
| 200.4 | 7.21 | 11.28 | 2.98 | 538 673 346 |
| 240.4 | 9.67 | 17.55 | 3.12 | 748 1007 425 |
| 280.4 | 12.11 | 37.28 | 3.23 | 976 1712 504 |
| 320.4 | 16.36 | 8678.86 | 13.04 | 1296 29849 1157 |
| 360.4 | 34.47 | -7.64 | 3.35 | 2116 – 660 |
| 400.4 | -24.95 | 0.61 | 3.79 | – 313 779 |
| 440.4 | -2.45 | 0.55 | 4.40 | – 325 924 |
| 480.4 | 0.96 | 3.36 | 5.44 | 472 881 1121 |
| 520.4 | 2.98 | 4.51 | 3.56 | 899 1105 982 |
| 560.4 | 4.04 | 5.23 | 1.78 | 1126 1282 749 |
| 600.4 | 4.70 | 5.75 | 2.31 | 1302 1439 913 |
| 640.4 | 5.16 | 6.13 | 2.50 | 1455 1586 1013 |
| 680.4 | 5.49 | 6.43 | 2.60 | 1595 1725 1097 |
| 720.4 | 5.75 | 6.66 | 2.66 | 1727 1859 1175 |
| 760.4 | 5.94 | 6.85 | 2.70 | 1854 1990 1250 |
| 800.4 | 6.10 | 7.01 | 2.73 | 1977 2119 1323 |
| 840.4 | 6.23 | 7.14 | 2.76 | 2098 2245 1395 |
| 880.4 | 6.34 | 7.25 | 2.77 | 2217 2370 1466 |
| 920.4 | 6.43 | 7.34 | 2.79 | 2334 2494 1537 |
| 960.4 | 6.51 | 7.42 | 2.80 | 2450 2617 1607 |
| 1000.4 | 6.57 | 7.50 | 2.81 | 2565 2739 1677 |
| 1040.4 | 6.63 | 7.56 | 2.82 | 2679 2860 1746 |
| 1080.4 | 6.68 | 7.61 | 2.82 | 2793 2981 1816 |
| 1120.4 | 6.73 | 7.66 | 2.83 | 2906 3101 1885 |
| 1160.4 | 6.76 | 7.70 | 2.84 | 3018 3220 1954 |
| 1200.4 | 6.80 | 7.74 | 2.84 | 3130 3340 2023 |
| 1240.4 | 6.83 | 7.78 | 2.84 | 3242 3459 2092 |
| 1280.4 | 6.86 | 7.81 | 2.85 | 3353 3577 2161 |
| 1320.4 | 6.88 | 7.83 | 2.85 | 3464 3696 2229 |
| 1360.4 | 6.91 | 7.86 | 2.85 | 3575 3814 2298 |
| 1400.4 | 6.93 | 7.88 | 2.86 | 3685 3932 2367 |
| 1440.4 | 6.94 | 7.90 | 2.86 | 3796 4050 2435 |
| 1480.4 | 6.96 | 7.92 | 2.86 | 3906 4167 2504 |
| 1520.4 | 6.98 | 7.94 | 2.86 | 4016 4285 2572 |
| 1560.4 | 6.99 | 7.96 | 2.86 | 4126 4402 2641 |
| 1600.4 | 7.01 | 7.97 | 2.87 | 4236 4519 2709 |
| 1640.4 | 7.02 | 7.99 | 2.87 | 4346 4636 2777 |
| 1680.4 | 7.03 | 8.00 | 2.87 | 4455 4753 2846 |
| 1720.4 | 7.04 | 8.01 | 2.87 | 4565 4870 2914 |
| 1760.4 | 7.05 | 8.02 | 2.87 | 4674 4987 2982 |
| 1800.4 | 7.06 | 8.03 | 2.87 | 4783 5103 3051 |
| 1840.4 | 7.07 | 8.04 | 2.87 | 4892 5220 3119 |
| 1880.4 | 7.07 | 8.05 | 2.87 | 5002 5336 3187 |
| 1920.4 | 7.08 | 8.06 | 2.87 | 5111 5453 3256 |
| 1960.4 | 7.09 | 8.07 | 2.87 | 5220 5569 3324 |
| 2000.4 | 7.10 | 8.08 | 2.88 | 5329 5685 3392 |
| 2040.4 | 7.10 | 8.08 | 2.88 | 5438 5802 3460 |
| 2080.4 | 7.11 | 8.09 | 2.88 | 5546 5918 3529 |
| 2120.4 | 7.11 | 8.10 | 2.88 | 5655 6034 3597 |
| 2160.4 | 7.12 | 8.10 | 2.88 | 5764 6150 3665 |
| 2200.4 | 7.12 | 8.11 | 2.88 | 5873 6266 3733 |
| 2240.4 | 7.13 | 8.11 | 2.88 | 5981 6382 3802 |
| 2280.4 | 7.13 | 8.12 | 2.88 | 6090 6498 3870 |
| 2320.4 | 7.14 | 8.12 | 2.88 | 6199 6614 3939 |
| 2360.4 | 7.14 | 8.13 | 2.88 | 6307 6730 4007 |
| 2400.4 | 7.14 | 8.13 | 2.94 | 6416 6846 4115 |
| 2440.4 | 7.15 | 8.14 | 2.88 | 6524 6961 4140 |
| 2480.4 | 7.15 | 8.14 | 2.88 | 6633 7077 4210 |
| 2520.4 | 7.15 | 8.14 | 2.88 | 6741 7193 4278 |
| 2560.4 | 7.16 | 8.15 | 2.88 | 6849 7309 4346 |
| 2600.4 | 7.16 | 8.15 | 2.88 | 6958 7424 4415 |
| 2640.4 | 7.16 | 8.15 | 2.88 | 7066 7540 4483 |
| 2680.4 | 7.16 | 8.16 | 2.88 | 7175 7656 4551 |
| 2720.4 | 7.17 | 8.16 | 2.88 | 7283 7771 4619 |
| 2760.4 | 7.17 | 8.16 | 2.88 | 7391 7887 4687 |
| 2800.4 | 7.17 | 8.17 | 2.88 | 7500 8003 4755 |
| 2840.4 | 7.17 | 8.17 | 2.88 | 7608 8118 4824 |
| 2880.4 | 7.18 | 8.17 | 2.88 | 7716 8234 4892 |
| 2920.4 | 7.18 | 8.17 | 2.88 | 7824 8349 4960 |
| 2960.4 | 7.18 | 8.18 | 2.88 | 7933 8465 5028 |
| 3000.4 | 7.18 | 8.18 | 2.88 | 8041 8580 5096 |

Where some of the whole tensor's principal values are negative and others positive the crystal is hyperbolic, and guides light on cones. These are the ranges over which the number of negative values stays the same, leaving out those narrower than 3 cm⁻¹:

| From (cm⁻¹) | To (cm⁻¹) | Signs |
| --- | --- | --- |
| 50 | 54 | one principal value negative |
| 65 | 73 | one principal value negative |
| 77 | 91 | one principal value negative |
| 103 | 108 | two negative |
| 109 | 137 | two negative |
| 138 | 142 | one principal value negative |
| 301 | 311 | one principal value negative |
| 321 | 382 | one principal value negative |
| 382 | 396 | two negative |
| 397 | 408 | one principal value negative |
| 409 | 414 | one principal value negative |
| 414 | 417 | two negative |
| 418 | 422 | one principal value negative |
| 423 | 429 | one principal value negative |
| 429 | 438 | two negative |
| 438 | 443 | one principal value negative |
| 444 | 450 | one principal value negative |
| 457 | 470 | one principal value negative |
| 497 | 507 | one principal value negative |
| 529 | 537 | one principal value negative |

A flat face binds a surface polariton near where ε rises through −1, and a small sphere resonates where it rises through −2. Taking each axis as if it were isotropic, and leaving out crossings that lie within 1 cm⁻¹ of a mode with strength along that axis:

| Axis | ε = −1 (cm⁻¹) | ε = −2 (cm⁻¹) |
| --- | --- | --- |
| x | 140, 151, 447, 464 | 137, 150, 443, 461 |
| y | 55, 74, 91, 135, 164, 311, 390, 416, 435 | 55, 74, 91, 132, 164, 311, 384, 416, 434 |
| z | 505, 534 | 503, 533 |

With a break of under 0.5 cm⁻¹ taken as none, the widest band in which ε is under −1 is 382.0–447.1 cm⁻¹ along x, 320.4–390.1 cm⁻¹ along y and 496.8–504.7 cm⁻¹ along z. Such a band can end within 1 cm⁻¹ of a mode, and so at a crossing that the table leaves out.

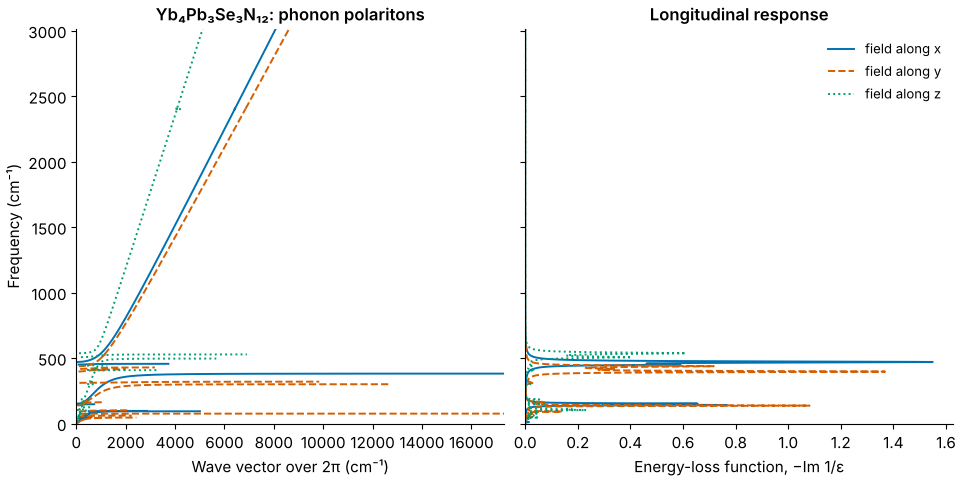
Left: the dispersion of light in polymorph S17 of Yb4Pb3Se3N12, without damping, for a field along each Cartesian axis. No wave travels where a curve is missing. Right: the energy-loss function with the assumed widths, which peaks at the longitudinal frequencies.

The widest ranges over which it is hyperbolic without a break, on a grid with steps of 0.50 cm⁻¹, are 321–422, 109–142 and 423–450 cm⁻¹.

## Isotope shifts of the vibrations: polymorph S17 of Yb4Pb3Se3N12

The modes are from r²SCAN+rVV10 with a Hubbard U of 5.63 eV on Yb, in our DFT code. The log of the vibrations tells of the spins and the U. The mode at 42 cm⁻¹ (A) can't be told from zero, as the noise in the force constants is worth up to 44 cm⁻¹ there. Such modes are left out below.

Changing an isotope changes the masses and leaves the force constants alone, so the shifts show which atoms each line belongs to. The dynamical matrix was built again from the force constants that were calculated for the vibrations at Γ, with each of the elements below in turn given another mass, and modes were paired by the overlap of their eigenvectors. A star marks a pair whose squared overlap is under 0.7, where the new mass mixes neighbouring modes and the shift means little. The masses are physical constants.

| Element | Usual mass (amu) | Substituted mass (amu) |
| --- | --- | --- |
| N | 14.007 | 15.000 |
| Se | 78.971 | 81.917 |

| cm⁻¹ | Symmetry | N's share (%), and shift with ¹⁵N (cm⁻¹) | Se's share (%), and shift with ⁸²Se (cm⁻¹) |
| --- | --- | --- | --- |
| 11.0 | A | 6, -0.03 | 13, -0.03 |
| 15.4 | A | 94, -0.49 | 1, 0.00 |
| 18.4 | A | 93, -0.58 | 0, 0.00 |
| 21.1 | A | 11, -0.08 | 12, -0.05 |
| 29.6 | A | 91, -0.91 | 2, -0.01 |
| 31.6 | A | 96, -1.02 | 0, 0.00 |
| 33.9 | A | 94, -1.07 | 1, 0.00 |
| 35.7 | A | 2, -0.02 | 6, -0.04 |
| 40.4 | A | 11, -0.18 | 14, -0.10 |
| 42.3 | A | 96, -1.38 | 1, -0.01 |
| 43.0 | A | 3, -0.04 | 1, -0.01 |
| 46.0 | A | 3, -0.04 | 66, -0.55 |
| 48.3 | A | 93, -1.58 | 1, -0.01 |
| 49.0 | A | 5, -0.05 | 0, 0.00 |
| 50.7 | A | 4, -0.06 | 17, -0.16 |
| 57.9 | A | 100, -1.95 | 0, 0.00 |
| 61.2 | A | 99, -2.05 | 0, 0.00 |
| 61.6 | A | 5, -0.29 | 67, -0.77 |
| 63.7 | A | 92, -1.95 | 0, 0.00 |
| 64.3 | A | 96, -1.90 | 2, -0.02 |
| 70.3 | A | 12, -0.02 | 16, -0.21 |
| 70.5 | A | 89, -2.38 | 2, -0.02 |
| 73.1 | A | 100, -2.45 | 0, 0.00 |
| 76.4 | A | 2, -0.06 | 25, -0.34 |
| 77.5 | A | 13, -0.45 | 7, -0.10 |
| 81.7 | A | 98, -2.67 | 0, 0.00 |
| 85.1 | A | 98, -2.83 | 1, -0.02 |
| 85.3 | A | 85, -2.34 | 1, -0.02 |
| 94.0 | A | 2, -0.07 | 86, -1.47 |
| 96.9 | A | 92, -3.15 | 4, 0.00 |
| 97.2 | A | 47, -2.81* | 45, -1.25 |
| 98.1 | A | 53, -0.50* | 39, -0.21* |
| 98.8 | A | 4, -0.09 | 88, -1.69 |
| 100.2 | A | 4, -0.11 | 15, -0.33 |
| 101.1 | A | 5, -0.15 | 38, -0.67 |
| 102.3 | A | 78, -3.32* | 15, 0.01 |
| 102.4 | A | 22, -0.04 | 54, -1.27 |
| 107.8 | A | 2, -0.08 | 23, -0.47 |
| 124.6 | A | 2, -0.09 | 14, -0.32 |
| 144.8 | A | 0, -0.02 | 1, -0.01 |
| 148.0 | A | 1, -0.06 | 0, 0.00 |
| 149.9 | A | 1, -0.05 | 50, -1.35 |
| 151.7 | A | 1, -0.04 | 49, -1.31 |
| 163.0 | A | 1, -0.08 | 0, -0.01 |
| 168.6 | A | 0, -0.01 | 0, 0.00 |
| 183.6 | A | 1, -0.04 | 74, -2.44 |
| 300.7 | A | 94, -9.52 | 0, -0.02 |
| 320.4 | A | 96, -10.32 | 1, -0.05 |
| 376.1 | A | 95, -11.96 | 1, -0.04 |
| 382.0 | A | 95, -12.15 | 0, -0.03 |
| 408.1 | A | 99, -13.53 | 0, -0.02 |
| 413.9 | A | 99, -13.86 | 0, -0.03 |
| 422.6 | A | 100, -14.17 | 0, 0.00 |
| 428.9 | A | 100, -14.38 | 0, -0.01 |
| 443.1 | A | 98, -14.69 | 1, -0.04 |
| 456.4 | A | 98, -15.13 | 0, 0.00 |
| 496.8 | A | 95, -15.79 | 0, 0.00 |
| 528.2 | A | 95, -16.93 | 0, 0.00 |
| 2401.6 | A | 100, -80.86 | 0, 0.00 |
| 2403.4 | A | 100, -80.92 | 0, 0.00 |
| 2411.1 | A | 100, -81.18 | 0, 0.00 |
| 2412.4 | A | 100, -81.23 | 0, 0.00 |

For a small change of mass, or a mode that the element dominates, and unless the mode mixes with a near one of its own symmetry, a shift is close to ω[√(1 − s(1 − m/m′)) − 1], where m and m′ are the two masses and s is the element's share of the kinetic energy. That is exact for a diatomic molecule, and for any mode to first order in the change of mass. For the mode at 2412 cm⁻¹ (A) with ¹⁵N that is 2412.4 × [√(1 − 1.000 × 0.0662) − 1] = -81.23 cm⁻¹, against -81.23 from the whole matrix. The shifts are harmonic, and leave out the change of volume and the disorder of a mixture of isotopes.

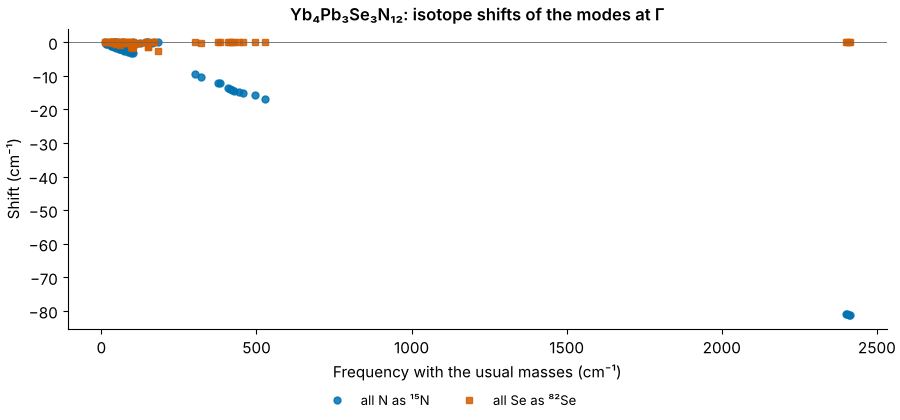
How far each real mode at Γ of polymorph S17 of Yb4Pb3Se3N12 moves when all atoms of one element are given another isotope's mass.

## Ion migration in Yb4Pb3Se3N12, polymorph S17

Barriers to a vacancy's hops by the climbing-image nudged elastic band, in a learned interatomic potential that is given the cell's charge. It asks whether any ion moves easily enough to conduct. Only single vacancies are followed. Interstitials, the cost of making a vacancy, its trapping by dopants, grain boundaries and electronic conduction are left out, and the nuclei are classical. In the r²SCAN+rVV10 relaxation this structure had no gap, though another spin order or a hybrid functional may open one. In a true metal the charges are only nominal, and a real vacancy would be screened. No run with vacancies was made. No barrier was checked in DFT.

### The cell

The hops below are between the numbered atoms of the cell as the potential relaxed it.

Relaxed again in the learned potential, the cell has 22 atoms, with a = 3.859, b = 4.711 and c = 26.113 Å, α = 95.1°, β = 90.2° and γ = 90.0°. Its volume is 21.493 Å³ per atom, 0.7% less than in r²SCAN+rVV10. This is the smallest cell with its shortest edges, and all directions below refer to it.

(This table is printed above, under “Molecular dynamics of Yb4Pb3Se3N12, polymorph S17”.)

### Hops of a Yb vacancy

Taking out one Yb ion leaves a cell of charge -3, by the nominal charges, and that was given to the potential. The box was 3×3×1 cells, with 198 sites and a width of 11.6 Å. All energies are differences at one charge. In P1 the cell's 4 Yb sites are of 4 kinds, with 34 distinct hops of up to 6.5 Å. The shortest, and any others needed to join the sites, were calculated, 20 in all. A longer hop, or a way through another element's sites, can be easier, so the barriers below are upper bounds in that respect.

For each hop both ends were relaxed, and a band of seven images between them was relaxed with its highest image climbing to the saddle, until no nudged force was over 0.03 eV/Å. Each band follows, with the moving ion's fractional coordinates. Energies are measured from the lowest point of all the bands, which is the vacancy's lowest form and can lie between two sites. A band can settle on a ridge or fail to converge, so those that failed, and those within 0.25 eV of the highest crossing, were tried twice more from other starts. The lowest is kept.

Hop 1 takes the ion from the site of atom 19 in cell [0 0 0] to that of atom 17. At the highest image its neighbours are N at 2.13, N at 2.15, Se at 2.82, Se at 3.03, Yb at 3.25, N at 3.27 Å. The tries that converged had saddles at 1.684, 1.684 and 1.682 eV.

| Path (Å) | x | y | z | Energy (eV) |
| --- | --- | --- | --- | --- |
| 0.00 | 0.247 | 0.224 | 0.103 | 0.316 |
| 0.52 | 0.269 | 0.253 | 0.109 | 0.397 |
| 1.04 | 0.304 | 0.308 | 0.118 | 0.661 |
| 1.56 | 0.375 | 0.380 | 0.122 | 1.243 |
| 2.10 | 0.467 | 0.453 | 0.122 | 1.682 |
| 2.60 | 0.553 | 0.523 | 0.123 | 1.267 |
| 3.12 | 0.625 | 0.594 | 0.128 | 0.545 |
| 3.65 | 0.672 | 0.649 | 0.135 | 0.107 |
| 4.17 | 0.699 | 0.675 | 0.142 | 0.001 |

Hop 2 takes the ion from the site of atom 19 in cell [0 1 0] to that of atom 17. At the highest image its neighbours are N at 2.13, N at 2.15, Se at 2.82, Se at 3.03, Yb at 3.24, N at 3.26 Å. The tries that converged had saddles at 1.683, 1.684 and 1.682 eV.

| Path (Å) | x | y | z | Energy (eV) |
| --- | --- | --- | --- | --- |
| 0.00 | 0.245 | 1.152 | 0.103 | 0.316 |
| 0.53 | 0.268 | 1.131 | 0.110 | 0.401 |
| 1.06 | 0.305 | 1.082 | 0.118 | 0.677 |
| 1.58 | 0.377 | 1.013 | 0.122 | 1.273 |
| 2.09 | 0.464 | 0.944 | 0.122 | 1.682 |
| 2.61 | 0.554 | 0.872 | 0.123 | 1.245 |
| 3.13 | 0.626 | 0.806 | 0.128 | 0.527 |
| 3.64 | 0.670 | 0.761 | 0.135 | 0.107 |
| 4.17 | 0.699 | 0.741 | 0.142 | 0.000 |

Hop 3 takes the ion from the site of atom 19 in cell [1 1 0] to that of atom 17. At the highest image its neighbours are N at 2.13, N at 2.15, Se at 2.82, Se at 3.05, Yb at 3.24, N at 3.25 Å. The tries that converged had saddles at 1.682, 1.681 and 1.681 eV.

| Path (Å) | x | y | z | Energy (eV) |
| --- | --- | --- | --- | --- |
| 0.00 | 1.201 | 1.153 | 0.103 | 0.318 |
| 0.54 | 1.178 | 1.131 | 0.110 | 0.403 |
| 1.06 | 1.143 | 1.084 | 0.119 | 0.670 |
| 1.58 | 1.073 | 1.015 | 0.123 | 1.247 |
| 2.10 | 0.983 | 0.944 | 0.123 | 1.681 |
| 2.61 | 0.898 | 0.876 | 0.124 | 1.278 |
| 3.12 | 0.824 | 0.809 | 0.128 | 0.547 |
| 3.64 | 0.778 | 0.762 | 0.136 | 0.106 |
| 4.16 | 0.749 | 0.740 | 0.141 | 0.004 |

Hop 4 takes the ion from the site of atom 19 in cell [1 0 0] to that of atom 17. At the highest image its neighbours are N at 2.13, N at 2.15, Se at 2.82, Se at 3.05, Yb at 3.24, N at 3.25 Å. The tries that converged had saddles at 1.682, 1.683 and 1.682 eV.

| Path (Å) | x | y | z | Energy (eV) |
| --- | --- | --- | --- | --- |
| 0.00 | 1.201 | 0.225 | 0.103 | 0.317 |
| 0.53 | 1.178 | 0.253 | 0.110 | 0.402 |
| 1.05 | 1.143 | 0.311 | 0.119 | 0.675 |
| 1.57 | 1.072 | 0.384 | 0.123 | 1.259 |
| 2.09 | 0.983 | 0.454 | 0.123 | 1.682 |
| 2.60 | 0.897 | 0.525 | 0.124 | 1.267 |
| 3.11 | 0.825 | 0.595 | 0.128 | 0.543 |
| 3.62 | 0.778 | 0.648 | 0.136 | 0.108 |
| 4.13 | 0.750 | 0.676 | 0.142 | 0.001 |

Hop 5 takes the ion from the site of atom 18 in cell [−1 1 0] to that of atom 16. At the highest image its neighbours are N at 2.12, N at 2.16, Se at 2.75, N at 3.19, Yb at 3.20, N at 3.37 Å. The tries that converged had saddles at 1.691, 1.695 and 1.799 eV.

| Path (Å) | x | y | z | Energy (eV) |
| --- | --- | --- | --- | --- |
| 0.00 | -0.276 | 1.061 | 0.901 | 0.200 |
| 0.62 | -0.271 | 1.052 | 0.901 | 0.143 |
| 1.23 | -0.251 | 1.009 | 0.894 | 0.232 |
| 1.82 | -0.225 | 0.938 | 0.883 | 0.537 |
| 2.40 | -0.160 | 0.851 | 0.876 | 1.172 |
| 2.96 | -0.068 | 0.767 | 0.874 | 1.691 |
| 3.72 | 0.052 | 0.663 | 0.872 | 1.017 |
| 4.49 | 0.154 | 0.611 | 0.867 | 0.611 |
| 5.28 | 0.169 | 0.601 | 0.863 | 0.558 |

Hop 6 takes the ion from the site of atom 18 in cell [0 1 0] to that of atom 16. At the highest image its neighbours are N at 2.12, N at 2.16, Se at 2.75, N at 3.18, Yb at 3.19, N at 3.37 Å. The tries that converged had saddles at 1.684, 1.694 and 1.694 eV.

| Path (Å) | x | y | z | Energy (eV) |
| --- | --- | --- | --- | --- |
| 0.00 | 0.715 | 1.062 | 0.901 | 0.204 |
| 0.78 | 0.707 | 1.050 | 0.900 | 0.136 |
| 1.56 | 0.679 | 0.992 | 0.892 | 0.301 |
| 2.34 | 0.623 | 0.885 | 0.877 | 0.874 |
| 3.11 | 0.502 | 0.768 | 0.874 | 1.684 |
| 4.09 | 0.345 | 0.642 | 0.870 | 0.799 |
| 5.07 | 0.270 | 0.607 | 0.864 | 0.569 |
| 6.07 | 0.239 | 0.598 | 0.858 | 0.655 |
| 7.06 | 0.213 | 0.585 | 0.852 | 0.535 |

Hop 7 takes the ion from the site of atom 18 in cell [−1 0 0] to that of atom 16. At the highest image its neighbours are N at 2.12, N at 2.16, Se at 2.75, N at 3.18, Yb at 3.19, N at 3.37 Å. The tries that converged had saddles at 1.682, 1.807 and 1.692 eV.

| Path (Å) | x | y | z | Energy (eV) |
| --- | --- | --- | --- | --- |
| 0.00 | -0.276 | 0.117 | 0.901 | 0.201 |
| 0.78 | -0.268 | 0.129 | 0.900 | 0.136 |
| 1.56 | -0.241 | 0.179 | 0.892 | 0.299 |
| 2.34 | -0.186 | 0.271 | 0.877 | 0.871 |
| 3.11 | -0.065 | 0.385 | 0.874 | 1.682 |
| 4.09 | 0.092 | 0.508 | 0.871 | 0.796 |
| 5.08 | 0.166 | 0.537 | 0.865 | 0.568 |
| 6.07 | 0.197 | 0.540 | 0.858 | 0.652 |
| 7.07 | 0.222 | 0.547 | 0.852 | 0.536 |

Hop 8 takes the ion from the site of atom 18 in cell [0 0 0] to that of atom 16. At the highest image its neighbours are N at 2.12, N at 2.15, Se at 2.76, Yb at 3.20, N at 3.22, Pb at 3.43 Å. The tries that converged had saddles at 1.798, 1.798 and 1.797 eV.

| Path (Å) | x | y | z | Energy (eV) |
| --- | --- | --- | --- | --- |
| 0.00 | 0.709 | 0.129 | 0.900 | 0.137 |
| 0.83 | 0.720 | 0.124 | 0.901 | 0.212 |
| 1.65 | 0.713 | 0.165 | 0.894 | 0.314 |
| 2.47 | 0.655 | 0.263 | 0.880 | 0.913 |
| 3.28 | 0.525 | 0.381 | 0.877 | 1.797 |
| 4.42 | 0.344 | 0.516 | 0.872 | 0.759 |
| 5.57 | 0.280 | 0.543 | 0.862 | 0.522 |
| 6.75 | 0.268 | 0.538 | 0.858 | 0.612 |
| 7.92 | 0.226 | 0.547 | 0.853 | 0.556 |

Hop 9 takes the ion from the site of atom 18 in cell [−1 0 0] to that of atom 18. At the highest image its neighbours are N at 2.11, N at 2.19, Yb at 2.87, Se at 2.88, N at 2.89, Pb at 3.01 Å.

| Path (Å) | x | y | z | Energy (eV) |
| --- | --- | --- | --- | --- |
| 0.00 | -0.279 | 0.095 | 0.903 | 0.563 |
| 1.07 | -0.276 | 0.091 | 0.902 | 0.778 |
| 2.13 | -0.201 | 0.058 | 0.908 | 1.713 |
| 3.19 | -0.004 | -0.012 | 0.921 | 3.396 |
| 4.25 | 0.197 | -0.091 | 0.924 | 3.351 |
| 5.30 | 0.306 | -0.050 | 0.927 | 3.485 |
| 6.33 | 0.501 | 0.026 | 0.919 | 2.742 |
| 7.37 | 0.666 | 0.075 | 0.906 | 0.822 |
| 8.42 | 0.705 | 0.083 | 0.903 | 0.570 |

Hop 11 takes the ion from the site of atom 17 in cell [−1 0 0] to that of atom 17. At the highest image its neighbours are N at 2.07, N at 2.32, N at 2.34, Se at 2.69, Yb at 2.85, Pb at 3.29 Å.

| Path (Å) | x | y | z | Energy (eV) |
| --- | --- | --- | --- | --- |
| 0.00 | -0.292 | 0.711 | 0.145 | 0.317 |
| 0.93 | -0.257 | 0.717 | 0.147 | 0.510 |
| 1.85 | -0.139 | 0.738 | 0.154 | 1.399 |
| 2.75 | 0.036 | 0.789 | 0.160 | 2.980 |
| 3.63 | 0.220 | 0.863 | 0.161 | 3.370 |
| 4.54 | 0.409 | 0.790 | 0.160 | 3.018 |
| 5.45 | 0.587 | 0.738 | 0.154 | 1.423 |
| 6.37 | 0.707 | 0.717 | 0.147 | 0.511 |
| 7.31 | 0.741 | 0.710 | 0.145 | 0.319 |

Hop 14 takes the ion from the site of atom 19 in cell [0 −1 0] to that of atom 19. At the highest image its neighbours are N at 1.93, Pb at 2.74, Se at 2.95, Se at 2.99, Se at 3.00, Se at 3.04 Å.

| Path (Å) | x | y | z | Energy (eV) |
| --- | --- | --- | --- | --- |
| 0.00 | 0.224 | -0.819 | 0.099 | 0.000 |
| 1.16 | 0.226 | -0.780 | 0.095 | 0.765 |
| 2.32 | 0.233 | -0.687 | 0.080 | 2.615 |
| 3.49 | 0.237 | -0.527 | 0.056 | 5.062 |
| 4.66 | 0.242 | -0.326 | 0.048 | 5.354 |
| 5.80 | 0.237 | -0.127 | 0.057 | 4.985 |
| 6.93 | 0.233 | 0.048 | 0.081 | 2.540 |
| 8.07 | 0.226 | 0.153 | 0.095 | 0.765 |
| 9.21 | 0.223 | 0.193 | 0.100 | 0.000 |

Hop 16 takes the ion from the site of atom 18 in cell [0 −1 0] to that of atom 18. At the highest image its neighbours are N at 1.94, Se at 2.71, Pb at 2.96, Pb at 2.98, Se at 3.08, Yb at 3.39 Å.

| Path (Å) | x | y | z | Energy (eV) |
| --- | --- | --- | --- | --- |
| 0.00 | 0.738 | -0.932 | 0.901 | 0.548 |
| 1.37 | 0.727 | -0.902 | 0.904 | 0.883 |
| 2.73 | 0.729 | -0.803 | 0.914 | 2.195 |
| 4.08 | 0.759 | -0.596 | 0.943 | 5.851 |
| 5.44 | 0.721 | -0.379 | 0.965 | 5.778 |
| 6.82 | 0.712 | -0.253 | 0.952 | 6.020 |
| 8.37 | 0.713 | -0.040 | 0.918 | 2.793 |
| 9.93 | 0.714 | 0.085 | 0.904 | 0.885 |
| 11.49 | 0.698 | 0.112 | 0.901 | 0.540 |

Hop 17 takes the ion from the site of atom 19 in cell [0 0 1] to that of atom 18. At the highest image its neighbours are N at 2.47, Se at 2.55, Pb at 2.70, Se at 2.72, N at 2.98, Pb at 3.34 Å.

| Path (Å) | x | y | z | Energy (eV) |
| --- | --- | --- | --- | --- |
| 0.00 | 0.229 | 0.166 | 1.098 | 0.558 |
| 1.07 | 0.264 | 0.135 | 1.084 | 1.162 |
| 2.14 | 0.292 | 0.049 | 1.058 | 3.789 |
| 3.20 | 0.309 | -0.036 | 1.030 | 6.539 |
| 4.25 | 0.343 | -0.067 | 1.000 | 7.751 |
| 5.55 | 0.401 | -0.060 | 0.960 | 5.781 |
| 6.84 | 0.535 | 0.011 | 0.932 | 2.838 |
| 8.14 | 0.695 | 0.071 | 0.908 | 0.209 |
| 9.44 | 0.724 | 0.091 | 0.903 | 0.002 |

Hop 18 takes the ion from the site of atom 19 in cell [1 0 1] to that of atom 18. At the highest image its neighbours are Se at 2.59, Se at 2.70, Pb at 2.81, Pb at 3.04, N at 3.25, N at 3.45 Å.

| Path (Å) | x | y | z | Energy (eV) |
| --- | --- | --- | --- | --- |
| 0.00 | 1.205 | 0.189 | 1.097 | 0.566 |
| 1.43 | 1.197 | 0.166 | 1.096 | 0.617 |
| 2.87 | 1.147 | 0.169 | 1.084 | 1.393 |
| 4.31 | 1.059 | 0.112 | 1.049 | 4.923 |
| 5.74 | 1.045 | 0.062 | 0.999 | 7.615 |
| 7.07 | 1.019 | 0.039 | 0.954 | 5.324 |
| 8.41 | 0.850 | 0.065 | 0.921 | 2.299 |
| 9.76 | 0.740 | 0.080 | 0.904 | 0.088 |
| 11.12 | 0.716 | 0.091 | 0.903 | 0.003 |

Hop 19 takes the ion from the site of atom 16 in cell [−1 −1 0] to that of atom 16. At the highest image its neighbours are N at 2.17, N at 2.18, Se at 2.66, Se at 2.67, Pb at 2.85, Pb at 2.85 Å.

| Path (Å) | x | y | z | Energy (eV) |
| --- | --- | --- | --- | --- |
| 0.00 | -0.767 | -0.434 | 0.856 | 0.201 |
| 1.61 | -0.705 | -0.395 | 0.853 | 0.941 |
| 3.22 | -0.538 | -0.260 | 0.832 | 3.322 |
| 4.81 | -0.384 | -0.052 | 0.807 | 5.065 |
| 6.39 | -0.282 | 0.044 | 0.801 | 5.660 |
| 7.96 | -0.179 | 0.145 | 0.808 | 5.031 |
| 9.54 | -0.024 | 0.378 | 0.833 | 3.268 |
| 11.12 | 0.139 | 0.527 | 0.853 | 0.942 |
| 12.70 | 0.203 | 0.569 | 0.856 | 0.201 |

Hop 20 takes the ion from the site of atom 19 in cell [−1 −1 0] to that of atom 19. At the highest image its neighbours are N at 2.03, N at 2.36, Se at 2.65, Yb at 2.92, N at 2.95, Pb at 3.01 Å.

| Path (Å) | x | y | z | Energy (eV) |
| --- | --- | --- | --- | --- |
| 0.00 | -0.768 | -0.806 | 0.100 | 0.000 |
| 1.25 | -0.738 | -0.760 | 0.094 | 0.206 |
| 2.51 | -0.584 | -0.646 | 0.075 | 2.629 |
| 3.79 | -0.420 | -0.472 | 0.058 | 4.304 |
| 5.21 | -0.305 | -0.361 | 0.046 | 3.738 |
| 6.64 | -0.189 | -0.280 | 0.048 | 4.082 |
| 8.09 | -0.060 | -0.070 | 0.070 | 3.747 |
| 9.53 | 0.145 | 0.104 | 0.090 | 0.622 |
| 10.98 | 0.215 | 0.182 | 0.100 | 0.002 |

A hop's forward barrier is its saddle less its start, and its backward one the saddle less its end. The last column is the furthest that any other atom ends from where it began, which is large when the hop rearranges its surroundings.

| Hop | Length (Å) | Start (eV) | Saddle (eV) | End (eV) | Forward (eV) | Back (eV) | Steps | Others move (Å) |
| --- | --- | --- | --- | --- | --- | --- | --- | --- |
| 1 | 3.27 | 0.316 | 1.682 | 0.001 | 1.367 | 1.682 | 123 | 0.39 |
| 2 | 3.27 | 0.316 | 1.682 | 0.000 | 1.366 | 1.682 | 137 | 0.39 |
| 3 | 3.27 | 0.318 | 1.681 | 0.004 | 1.363 | 1.677 | 127 | 0.39 |
| 4 | 3.27 | 0.317 | 1.682 | 0.001 | 1.365 | 1.680 | 105 | 0.39 |
| 5 | 3.28 | 0.200 | 1.691 | 0.558 | 1.492 | 1.133 | 139 | 0.65 |
| 6 | 3.28 | 0.204 | 1.684 | 0.535 | 1.479 | 1.149 | 341 | 0.87 |
| 7 | 3.28 | 0.201 | 1.682 | 0.536 | 1.481 | 1.146 | 334 | 0.88 |
| 8 | 3.28 | 0.137 | 1.797 | 0.556 | 1.660 | 1.241 | 363 | 0.90 |
| 9 | 3.86 | 0.563 | 3.485 | 0.570 | 2.922 | 2.915 | 281 | 0.92 |
| 10 | 3.86 | did not converge |  |  |  |  |  |  |
| 11 | 3.86 | 0.317 | 3.370 | 0.319 | 3.053 | 3.052 | 247 | 0.64 |
| 12 | 3.86 | did not converge |  |  |  |  |  |  |
| 13 | 4.71 | did not converge |  |  |  |  |  |  |
| 14 | 4.71 | 0.000 | 5.354 | 0.000 | 5.354 | 5.353 | 181 | 0.39 |
| 15 | 4.71 | did not converge |  |  |  |  |  |  |
| 16 | 4.71 | 0.548 | 6.020 | 0.540 | 5.472 | 5.480 | 299 | 0.89 |
| 17 | 5.44 | 0.558 | 7.751 | 0.002 | 7.193 | 7.749 | 378 | 1.03 |
| 18 | 5.45 | 0.566 | 7.615 | 0.003 | 7.050 | 7.613 | 298 | 1.02 |
| 19 | 6.09 | 0.201 | 5.660 | 0.201 | 5.459 | 5.459 | 312 | 0.65 |
| 20 | 6.09 | 0.000 | 4.304 | 0.002 | 4.304 | 4.302 | 249 | 0.37 |

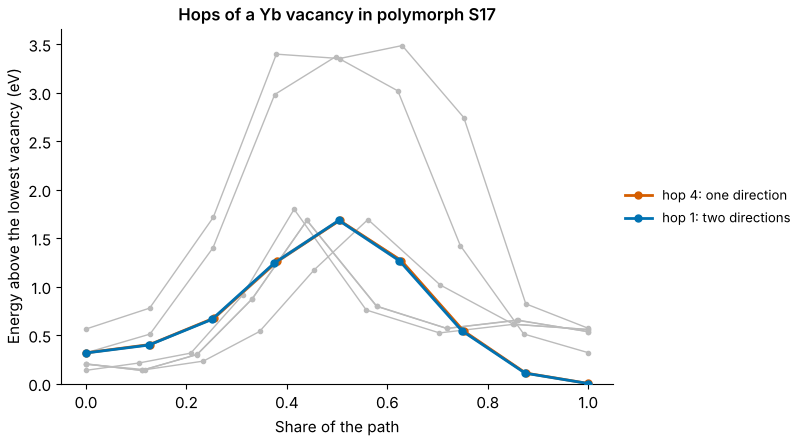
The energy along the ten lowest hops of a Yb vacancy in polymorph S17, with a point for each image of the band. The coloured ones are those that first open a way across the crystal.

The ends also give a vacancy's energy on each kind of site. Where the lowest and highest differ, the vacancy can relax in more than one way.

| Atoms | Lowest end (eV) | Highest end (eV) |
| --- | --- | --- |
| 19 | 0.000 | 0.004 |
| 16 | 0.137 | 0.204 |
| 17 | 0.316 | 0.319 |
| 18 | 0.535 | 0.570 |

An easy hop may only rattle a vacancy between two sites. So the hops and their copies under the symmetry were added in order of their saddles, until they joined a site to its own image in another cell. That saddle, measured from the lowest vacancy, is the barrier to crossing the crystal.

| Crosses | Barrier (eV) | Set by hop |
| --- | --- | --- |
| along [0 1 0] | 1.682 | 4 |
| within the (0 0 1) planes | 1.682 | 1 |

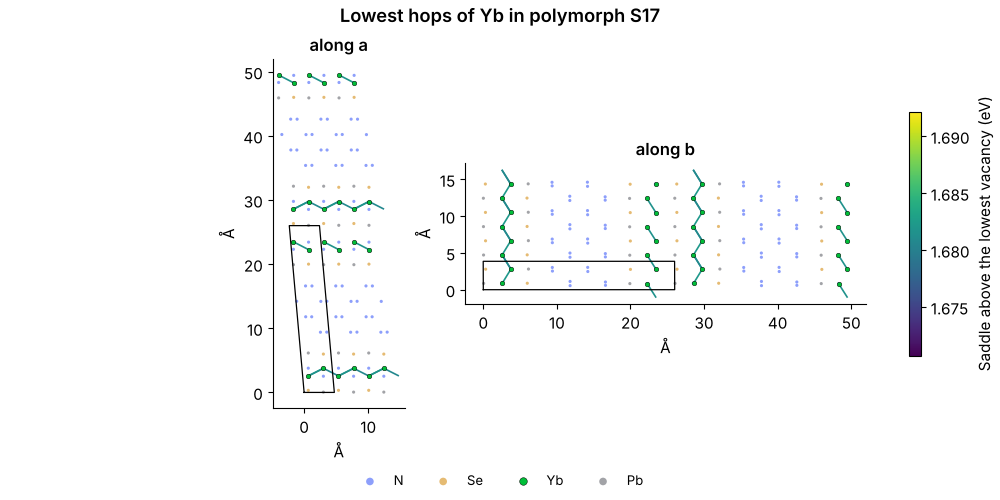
The Yb sites of polymorph S17 (outlined) and the hops between them whose saddles lie at most 1.68 eV above the lowest vacancy, drawn as straight lines and coloured by that height. They cross the crystal within the (0 0 1) planes. The black outline is the smallest cell (a, b, c = 3.86, 4.71, 26.11 Å; α, β, γ = 95°, 90°, 90°), whose axes needn't be the conventional cell's. Hops that overlap in projection may lie at different depths.

A vacancy's strain and charge reach its images, so the limiting hops were found again in 5×4×1 cells (440 sites, 18.8 Å wide). The largest of the changes in a hop's forward barrier, its backward barrier and its saddle's height above the band's lowest point is taken as the error, or 0.01 eV if it's less.

| Hop | The band's energies in the larger box (eV) | Forward and back there (eV) | In the first box (eV) |
| --- | --- | --- | --- |
| 1 | 0.000, 0.062, 0.308, 0.882, 1.293, 0.885, 0.183, -0.235, -0.332 | 1.293, 1.625 | 1.367, 1.682 |
| 4 | 0.000, 0.060, 0.307, 0.887, 1.292, 0.864, 0.160, -0.237, -0.329 | 1.292, 1.622 | 1.365, 1.680 |

A Yb vacancy crosses the crystal along [0 1 0] over 1.68 ± 0.07 eV and within the (0 0 1) planes over 1.68 ± 0.07 eV. The error is the change in the limiting hop's own barrier in a larger box,
  though a way in more directions may need an earlier row's hop too, and share its error. It leaves out any change in that hop's height above the lowest vacancy, and the potential's own error. No chain of the hops tried crosses it in the third direction. Of the 20 bands, 4 did not converge and are left out, so an easier way may exist.

With no vacancies put in, no diffusion of Yb through the framework was resolved in 40 ps at up to 1250 K.

### Hops of an N vacancy

Taking out one N ion leaves a cell of charge +3, by the nominal charges, and that was given to the potential. The box was 3×3×1 cells, with 198 sites and a width of 11.6 Å. All energies are differences at one charge. In P1 the cell's 12 N sites are of 12 kinds, with 198 distinct hops of up to 6.5 Å. The shortest, and any others needed to join the sites, were calculated, 39 in all. A longer hop, or a way through another element's sites, can be easier, so the barriers below are upper bounds in that respect.

For each hop both ends were relaxed, and a band of seven images between them was relaxed with its highest image climbing to the saddle, until no nudged force was over 0.03 eV/Å. Each band follows, with the moving ion's fractional coordinates. Energies are measured from the lowest point of all the bands, which is the vacancy's lowest form and can lie between two sites. A band can settle on a ridge or fail to converge, so those that failed, and those within 0.25 eV of the highest crossing, were tried twice more from other starts. The lowest is kept.

Hop 1 takes the ion from the site of atom 7 in cell [0 0 0] to that of atom 6. At the highest image its neighbours are N at 3.37, N at 3.43, N at 3.44, N at 3.46, N at 3.46, N at 3.58 Å.

| Path (Å) | x | y | z | Energy (eV) |
| --- | --- | --- | --- | --- |
| 0.00 | 0.277 | 0.463 | 0.453 | 5.924 |
| 0.16 | 0.252 | 0.439 | 0.455 | 5.921 |
| 0.32 | 0.226 | 0.416 | 0.456 | 5.920 |
| 0.47 | 0.204 | 0.393 | 0.457 | 5.920 |
| 0.60 | 0.185 | 0.370 | 0.458 | 5.921 |
| 0.73 | 0.171 | 0.348 | 0.458 | 5.921 |
| 0.85 | 0.163 | 0.325 | 0.457 | 5.921 |
| 0.96 | 0.159 | 0.303 | 0.456 | 5.922 |
| 1.07 | 0.155 | 0.283 | 0.454 | 5.924 |

Hop 2 takes the ion from the site of atom 8 in cell [0 −1 0] to that of atom 5. At the highest image its neighbours are N at 3.40, N at 3.40, N at 3.42, N at 3.48, N at 3.50, N at 3.61 Å.

| Path (Å) | x | y | z | Energy (eV) |
| --- | --- | --- | --- | --- |
| 0.00 | 0.771 | -0.169 | 0.546 | 5.917 |
| 0.13 | 0.751 | -0.150 | 0.545 | 5.914 |
| 0.27 | 0.732 | -0.129 | 0.544 | 5.913 |
| 0.39 | 0.714 | -0.108 | 0.544 | 5.913 |
| 0.52 | 0.698 | -0.086 | 0.543 | 5.913 |
| 0.64 | 0.686 | -0.063 | 0.544 | 5.913 |
| 0.76 | 0.676 | -0.040 | 0.545 | 5.913 |
| 0.89 | 0.668 | -0.016 | 0.546 | 5.913 |
| 1.01 | 0.661 | 0.008 | 0.547 | 5.915 |

Hop 3 takes the ion from the site of atom 11 in cell [0 0 0] to that of atom 2. At the highest image its neighbours are N at 3.38, N at 3.43, N at 3.57, N at 3.63, N at 3.65, N at 3.77 Å.

| Path (Å) | x | y | z | Energy (eV) |
| --- | --- | --- | --- | --- |
| 0.00 | 0.262 | 0.567 | 0.639 | 5.927 |
| 0.13 | 0.249 | 0.544 | 0.639 | 5.923 |
| 0.27 | 0.237 | 0.518 | 0.639 | 5.922 |
| 0.40 | 0.224 | 0.493 | 0.638 | 5.921 |
| 0.53 | 0.212 | 0.468 | 0.638 | 5.921 |
| 0.66 | 0.199 | 0.443 | 0.638 | 5.921 |
| 0.80 | 0.187 | 0.419 | 0.638 | 5.922 |
| 0.93 | 0.174 | 0.394 | 0.639 | 5.923 |
| 1.06 | 0.161 | 0.370 | 0.639 | 5.926 |

Hop 4 takes the ion from the site of atom 12 in cell [0 0 0] to that of atom 1. At the highest image its neighbours are N at 3.41, N at 3.47, N at 3.55, N at 3.68, N at 3.68, Pb at 3.71 Å.

| Path (Å) | x | y | z | Energy (eV) |
| --- | --- | --- | --- | --- |
| 0.00 | 0.776 | 0.728 | 0.359 | 5.924 |
| 0.15 | 0.756 | 0.753 | 0.360 | 5.920 |
| 0.30 | 0.735 | 0.778 | 0.361 | 5.919 |
| 0.44 | 0.718 | 0.803 | 0.362 | 5.919 |
| 0.57 | 0.702 | 0.828 | 0.363 | 5.919 |
| 0.69 | 0.691 | 0.851 | 0.363 | 5.919 |
| 0.81 | 0.683 | 0.874 | 0.362 | 5.919 |
| 0.93 | 0.678 | 0.897 | 0.361 | 5.920 |
| 1.04 | 0.673 | 0.918 | 0.360 | 5.922 |

Hop 5 takes the ion from the site of atom 10 in cell [1 0 0] to that of atom 4. At the highest image its neighbours are Yb at 2.13, Yb at 2.15, Pb at 2.29, N at 3.07, Yb at 3.26, Yb at 3.37 Å. The tries that converged had saddles at 1.923, 1.922 and 1.920 eV.

| Path (Å) | x | y | z | Energy (eV) |
| --- | --- | --- | --- | --- |
| 0.00 | 1.216 | 0.079 | 0.860 | 0.000 |
| 0.78 | 1.202 | 0.090 | 0.867 | 0.123 |
| 1.55 | 1.187 | 0.110 | 0.877 | 0.421 |
| 2.34 | 1.163 | 0.171 | 0.886 | 0.805 |
| 3.13 | 1.086 | 0.285 | 0.899 | 1.384 |
| 3.93 | 0.948 | 0.396 | 0.901 | 1.920 |
| 4.67 | 0.828 | 0.490 | 0.901 | 1.659 |
| 5.40 | 0.767 | 0.557 | 0.901 | 1.658 |
| 6.13 | 0.741 | 0.562 | 0.897 | 1.672 |

Hop 6 takes the ion from the site of atom 10 in cell [1 1 0] to that of atom 4. At the highest image its neighbours are Yb at 2.13, Yb at 2.15, Pb at 2.29, N at 3.07, Yb at 3.26, Yb at 3.38 Å. The tries that converged had saddles at 1.919, 1.915 and 1.916 eV.

| Path (Å) | x | y | z | Energy (eV) |
| --- | --- | --- | --- | --- |
| 0.00 | 1.215 | 1.060 | 0.860 | 0.001 |
| 0.77 | 1.201 | 1.057 | 0.867 | 0.122 |
| 1.54 | 1.186 | 1.046 | 0.877 | 0.413 |
| 2.33 | 1.163 | 0.996 | 0.886 | 0.797 |
| 3.12 | 1.086 | 0.894 | 0.899 | 1.375 |
| 3.93 | 0.947 | 0.785 | 0.901 | 1.915 |
| 4.65 | 0.829 | 0.692 | 0.901 | 1.660 |
| 5.39 | 0.766 | 0.622 | 0.901 | 1.654 |
| 6.11 | 0.742 | 0.614 | 0.897 | 1.672 |

Hop 7 takes the ion from the site of atom 10 in cell [0 0 0] to that of atom 4. At the highest image its neighbours are Yb at 2.13, Yb at 2.15, Pb at 2.29, N at 3.07, Yb at 3.26, Yb at 3.38 Å. The tries that converged had saddles at 1.922, 1.922 and 1.920 eV.

| Path (Å) | x | y | z | Energy (eV) |
| --- | --- | --- | --- | --- |
| 0.00 | 0.220 | 0.079 | 0.860 | 0.000 |
| 0.77 | 0.233 | 0.090 | 0.867 | 0.127 |
| 1.54 | 0.249 | 0.111 | 0.877 | 0.430 |
| 2.32 | 0.273 | 0.173 | 0.887 | 0.813 |
| 3.10 | 0.351 | 0.286 | 0.899 | 1.392 |
| 3.90 | 0.489 | 0.396 | 0.902 | 1.920 |
| 4.63 | 0.608 | 0.490 | 0.901 | 1.662 |
| 5.36 | 0.670 | 0.558 | 0.901 | 1.662 |
| 6.09 | 0.694 | 0.563 | 0.897 | 1.673 |

Hop 8 takes the ion from the site of atom 10 in cell [0 1 0] to that of atom 4. At the highest image its neighbours are Yb at 2.13, Yb at 2.15, Pb at 2.29, N at 3.07, Yb at 3.25, Yb at 3.38 Å. The tries that converged had saddles at 1.920, 1.917 and 1.916 eV.

| Path (Å) | x | y | z | Energy (eV) |
| --- | --- | --- | --- | --- |
| 0.00 | 0.219 | 1.060 | 0.860 | 0.002 |
| 0.69 | 0.230 | 1.057 | 0.864 | 0.086 |
| 1.38 | 0.239 | 1.057 | 0.874 | 0.268 |
| 2.08 | 0.248 | 1.045 | 0.877 | 0.516 |
| 2.79 | 0.279 | 0.974 | 0.891 | 0.911 |
| 3.49 | 0.366 | 0.880 | 0.899 | 1.488 |
| 4.20 | 0.489 | 0.785 | 0.901 | 1.916 |
| 5.34 | 0.652 | 0.634 | 0.901 | 1.568 |
| 6.50 | 0.696 | 0.613 | 0.897 | 1.673 |

Hop 9 takes the ion from the site of atom 9 in cell [−1 1 0] to that of atom 3. At the highest image its neighbours are Yb at 2.06, Yb at 2.07, Yb at 2.95, N at 3.16, Yb at 3.21, N at 3.33 Å.

| Path (Å) | x | y | z | Energy (eV) |
| --- | --- | --- | --- | --- |
| 0.00 | -0.268 | 1.200 | 0.145 | 0.793 |
| 0.67 | -0.248 | 1.184 | 0.142 | 0.900 |
| 1.34 | -0.206 | 1.135 | 0.132 | 1.474 |
| 1.99 | -0.121 | 1.048 | 0.124 | 2.642 |
| 2.64 | -0.005 | 0.965 | 0.121 | 3.434 |
| 3.60 | 0.140 | 0.829 | 0.111 | 2.386 |
| 4.58 | 0.210 | 0.712 | 0.103 | 1.899 |
| 5.58 | 0.207 | 0.717 | 0.105 | 1.803 |
| 6.60 | 0.209 | 0.711 | 0.098 | 1.785 |

Hop 10 takes the ion from the site of atom 9 in cell [0 1 0] to that of atom 3. At the highest image its neighbours are Yb at 2.06, Yb at 2.07, Yb at 2.96, N at 3.16, Yb at 3.20, N at 3.33 Å.

| Path (Å) | x | y | z | Energy (eV) |
| --- | --- | --- | --- | --- |
| 0.00 | 0.716 | 1.200 | 0.145 | 0.793 |
| 0.70 | 0.699 | 1.188 | 0.143 | 0.867 |
| 1.40 | 0.659 | 1.143 | 0.133 | 1.400 |
| 2.09 | 0.574 | 1.052 | 0.124 | 2.570 |
| 2.77 | 0.453 | 0.964 | 0.120 | 3.433 |
| 3.62 | 0.319 | 0.846 | 0.113 | 2.510 |
| 4.47 | 0.249 | 0.734 | 0.103 | 1.928 |
| 5.35 | 0.239 | 0.717 | 0.104 | 1.820 |
| 6.24 | 0.234 | 0.713 | 0.106 | 1.814 |

Hop 11 takes the ion from the site of atom 9 in cell [−1 0 0] to that of atom 3. At the highest image its neighbours are Yb at 2.06, Yb at 2.07, Yb at 2.96, N at 3.16, Yb at 3.20, N at 3.33 Å.

| Path (Å) | x | y | z | Energy (eV) |
| --- | --- | --- | --- | --- |
| 0.00 | -0.268 | 0.219 | 0.145 | 0.794 |
| 0.58 | -0.259 | 0.225 | 0.144 | 0.811 |
| 1.15 | -0.235 | 0.241 | 0.137 | 1.102 |
| 1.72 | -0.189 | 0.291 | 0.129 | 1.737 |
| 2.29 | -0.106 | 0.362 | 0.123 | 2.815 |
| 2.86 | -0.006 | 0.432 | 0.120 | 3.434 |
| 3.86 | 0.145 | 0.564 | 0.110 | 2.337 |
| 4.86 | 0.205 | 0.658 | 0.104 | 1.886 |
| 5.86 | 0.212 | 0.667 | 0.105 | 1.775 |

Hop 12 takes the ion from the site of atom 9 in cell [0 0 0] to that of atom 3. At the highest image its neighbours are Yb at 2.06, Yb at 2.07, Yb at 2.96, N at 3.16, Yb at 3.20, N at 3.33 Å.

| Path (Å) | x | y | z | Energy (eV) |
| --- | --- | --- | --- | --- |
| 0.00 | 0.717 | 0.219 | 0.145 | 0.793 |
| 0.71 | 0.700 | 0.230 | 0.143 | 0.852 |
| 1.42 | 0.660 | 0.263 | 0.133 | 1.374 |
| 2.12 | 0.575 | 0.346 | 0.124 | 2.549 |
| 2.81 | 0.452 | 0.432 | 0.120 | 3.434 |
| 3.75 | 0.308 | 0.555 | 0.111 | 2.411 |
| 4.69 | 0.237 | 0.662 | 0.102 | 1.901 |
| 5.65 | 0.237 | 0.665 | 0.104 | 1.800 |
| 6.62 | 0.231 | 0.676 | 0.106 | 1.769 |

Hop 37 takes the ion from the site of atom 4 in cell [0 0 −1] to that of atom 3. At the highest image its neighbours are Se at 1.88, Pb at 2.26, Pb at 2.34, Yb at 3.15, Yb at 3.22, Se at 3.35 Å.

| Path (Å) | x | y | z | Energy (eV) |
| --- | --- | --- | --- | --- |
| 0.00 | 0.677 | 0.590 | -0.097 | 0.794 |
| 1.09 | 0.673 | 0.585 | -0.088 | 0.971 |
| 2.16 | 0.615 | 0.509 | -0.060 | 2.626 |
| 3.24 | 0.646 | 0.404 | -0.029 | 4.490 |
| 4.31 | 0.602 | 0.442 | 0.008 | 5.571 |
| 5.33 | 0.577 | 0.453 | 0.041 | 4.549 |
| 6.35 | 0.450 | 0.572 | 0.064 | 2.674 |
| 7.39 | 0.283 | 0.659 | 0.084 | 0.570 |
| 8.45 | 0.221 | 0.685 | 0.096 | 0.000 |

A hop's forward barrier is its saddle less its start, and its backward one the saddle less its end. The last column is the furthest that any other atom ends from where it began, which is large when the hop rearranges its surroundings.

| Hop | Length (Å) | Start (eV) | Saddle (eV) | End (eV) | Forward (eV) | Back (eV) | Steps | Others move (Å) |
| --- | --- | --- | --- | --- | --- | --- | --- | --- |
| 1 | 1.10 | 5.924 | 5.924 | 5.924 | 0.000 | 0.000 | 34 | 0.08 |
| 2 | 1.10 | 5.917 | 5.917 | 5.915 | 0.000 | 0.001 | 32 | 0.07 |
| 3 | 1.10 | 5.927 | 5.927 | 5.926 | 0.000 | 0.001 | 31 | 0.06 |
| 4 | 1.10 | 5.924 | 5.924 | 5.922 | 0.000 | 0.002 | 34 | 0.06 |
| 5 | 3.24 | 0.000 | 1.920 | 1.672 | 1.920 | 0.248 | 263 | 0.96 |
| 6 | 3.24 | 0.001 | 1.915 | 1.672 | 1.914 | 0.243 | 288 | 0.96 |
| 7 | 3.24 | 0.000 | 1.920 | 1.673 | 1.919 | 0.247 | 256 | 0.96 |
| 8 | 3.24 | 0.002 | 1.916 | 1.673 | 1.915 | 0.243 | 284 | 0.96 |
| 9 | 3.29 | 0.793 | 3.434 | 1.785 | 2.641 | 1.649 | 263 | 0.92 |
| 10 | 3.29 | 0.793 | 3.433 | 1.814 | 2.641 | 1.619 | 294 | 0.94 |
| 11 | 3.29 | 0.794 | 3.434 | 1.775 | 2.640 | 1.659 | 331 | 0.95 |
| 12 | 3.29 | 0.793 | 3.434 | 1.769 | 2.641 | 1.665 | 332 | 0.91 |
| 13 | 3.34 | did not converge |  |  |  |  |  |  |
| 14 | 3.35 | did not converge |  |  |  |  |  |  |
| 15 | 3.36 | did not converge |  |  |  |  |  |  |
| 16 | 3.36 | did not converge |  |  |  |  |  |  |
| 17 | 3.38 | did not converge |  |  |  |  |  |  |
| 18 | 3.39 | did not converge |  |  |  |  |  |  |
| 19 | 3.39 | did not converge |  |  |  |  |  |  |
| 20 | 3.40 | did not converge |  |  |  |  |  |  |
| 21 | 3.41 | did not converge |  |  |  |  |  |  |
| 22 | 3.41 | did not converge |  |  |  |  |  |  |
| 23 | 3.42 | did not converge |  |  |  |  |  |  |
| 24 | 3.42 | did not converge |  |  |  |  |  |  |
| 25 | 3.43 | did not converge |  |  |  |  |  |  |
| 26 | 3.43 | did not converge |  |  |  |  |  |  |
| 27 | 3.51 | did not converge |  |  |  |  |  |  |
| 28 | 3.55 | did not converge |  |  |  |  |  |  |
| 29 | 3.61 | did not converge |  |  |  |  |  |  |
| 30 | 3.62 | did not converge |  |  |  |  |  |  |
| 31 | 3.63 | did not converge |  |  |  |  |  |  |
| 32 | 3.63 | did not converge |  |  |  |  |  |  |
| 33 | 3.63 | did not converge |  |  |  |  |  |  |
| 34 | 3.64 | did not converge |  |  |  |  |  |  |
| 35 | 3.64 | did not converge |  |  |  |  |  |  |
| 36 | 3.64 | did not converge |  |  |  |  |  |  |
| 37 | 5.45 | 0.794 | 5.571 | 0.000 | 4.777 | 5.571 | 337 | 0.90 |
| 38 | 5.92 | did not converge |  |  |  |  |  |  |
| 39 | 6.01 | did not converge |  |  |  |  |  |  |

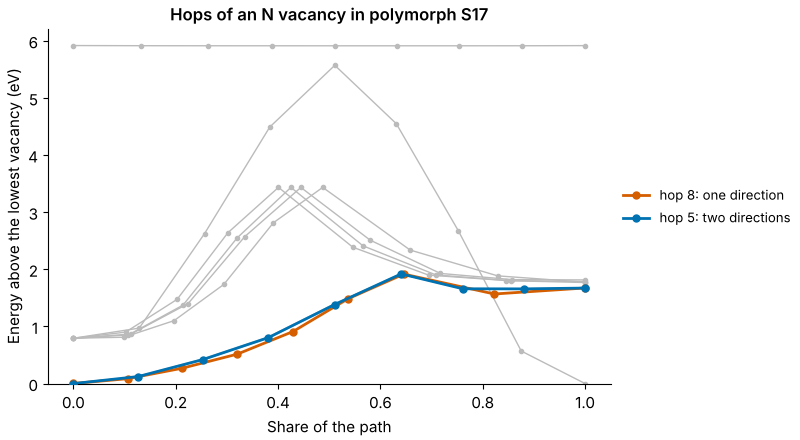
The energy along the ten lowest hops of an N vacancy in polymorph S17, with a point for each image of the band. The coloured ones are those that first open a way across the crystal.

The ends also give a vacancy's energy on each kind of site. Where the lowest and highest differ, the vacancy can relax in more than one way.

| Atoms | Lowest end (eV) | Highest end (eV) |
| --- | --- | --- |
| 4 | 0.000 | 0.002 |
| 3 | 0.793 | 0.794 |
| 10 | 1.672 | 1.673 |
| 9 | 1.769 | 1.814 |
| 8 | 5.915 | 5.915 |
| 5 | 5.917 | 5.917 |
| 12 | 5.922 | 5.922 |
| 6 | 5.924 | 5.924 |
| 7 | 5.924 | 5.924 |
| 1 | 5.924 | 5.924 |
| 11 | 5.926 | 5.926 |
| 2 | 5.927 | 5.927 |

An easy hop may only rattle a vacancy between two sites. So the hops and their copies under the symmetry were added in order of their saddles, until they joined a site to its own image in another cell. That saddle, measured from the lowest vacancy, is the barrier to crossing the crystal.

| Crosses | Barrier (eV) | Set by hop |
| --- | --- | --- |
| along [1 0 0] | 1.916 | 8 |
| within the (0 0 1) planes | 1.920 | 5 |

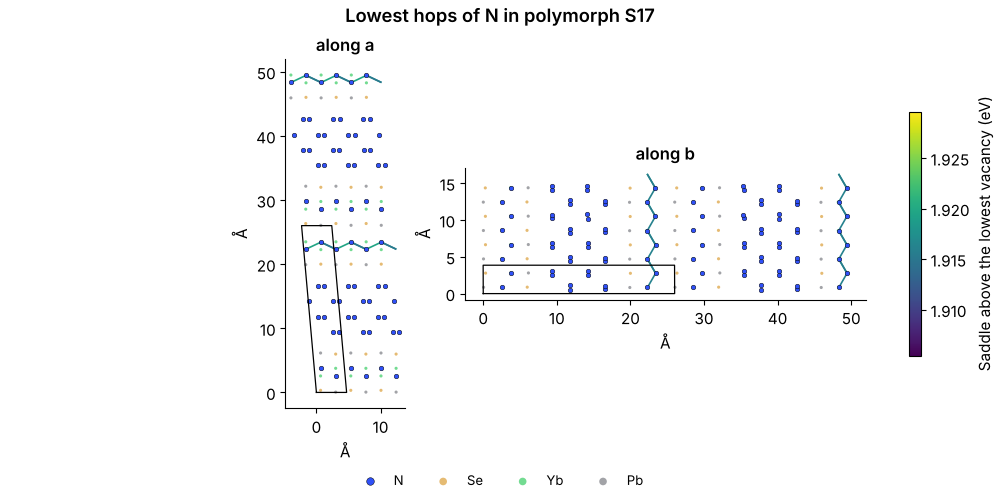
The N sites of polymorph S17 (outlined) and the hops between them whose saddles lie at most 1.92 eV above the lowest vacancy, drawn as straight lines and coloured by that height. They cross the crystal within the (0 0 1) planes. The black outline is the smallest cell (a, b, c = 3.86, 4.71, 26.11 Å; α, β, γ = 95°, 90°, 90°), whose axes needn't be the conventional cell's. Hops that overlap in projection may lie at different depths.

A vacancy's strain and charge reach its images, so the limiting hops were found again in 5×4×1 cells (440 sites, 18.8 Å wide). The largest of the changes in a hop's forward barrier, its backward barrier and its saddle's height above the band's lowest point is taken as the error, or 0.01 eV if it's less.

| Hop | The band's energies in the larger box (eV) | Forward and back there (eV) | In the first box (eV) |
| --- | --- | --- | --- |
| 5 | 0.000, 0.020, 0.266, 0.663, 1.270, 1.826, 1.519, 1.621, 1.683 | 1.826, 0.143 | 1.920, 0.248 |
| 8 | 0.000, 0.153, 0.512, 1.094, 1.825, 1.653, 1.485, 1.610, 1.631 | 1.825, 0.195 | 1.915, 0.243 |

An N vacancy crosses the crystal along [1 0 0] over 1.92 ± 0.09 eV and within the (0 0 1) planes over 1.92 ± 0.10 eV. The error is the change in the limiting hop's own barrier in a larger box,
  though a way in more directions may need an earlier row's hop too, and share its error. It leaves out any change in that hop's height above the lowest vacancy, and the potential's own error. The barrier in the third direction isn't known, as the bands that would join the sites that way did not converge. Of the 39 bands, 26 did not converge and are left out, so an easier way may exist.

With no vacancies put in, the molecular dynamics of the perfect crystal resolved a D for N at 300, 625, 950 and 1250 K. At 1250 K it was 6.3 × 10⁻⁴ cm²/s, with 96 of 144 atoms beyond 2 Å and 96 beyond 6 Å. Of the other atoms 0% went beyond 2 Å.

In the bands of Yb and N taken together the potential warned, for 100% of the configurations, that its answers are less reliable.

N has a bond to N at 8 of its 12 sites, so the cell's charge, taken from its nominal one, needn't be that of a vacancy there.

